# Simulated properties of Rb9Ca5Sn4H27, polymorph S12

The nominal charges in Rb9Ca5Sn4H27 are Rb +1, Ca +2, Sn +2 and H -1. A structure search gave the polymorphs and their orderings their names. “The learned potential” is the interatomic potential of that search. Our DFT code, like VASP, is a plane-wave DFT code. These logs supplement a report on the compound, whose other calculations supply the inputs that aren't derived here.

S12, an ordered state, as relaxed in r²SCAN+rVV10 with no U, in fractional coordinates:
P1; a 5.969, b 9.226, c 17.440, α 78.5, β 89.9, γ 72.2
Rb 0.357 0.321 0.521
Rb 0.202 0.644 0.038
Rb 0.896 0.240 0.072
Rb 0.480 0.057 0.176
Rb 0.718 0.627 0.174
Rb 0.720 0.606 0.866
Rb 0.918 0.159 0.814
Rb 0.079 0.927 0.536
Rb 0.715 0.654 0.609
Ca 0.594 0.962 0.402
Ca 0.926 0.200 0.295
Ca 0.320 0.389 0.286
Ca 0.113 0.778 0.327
Ca 0.706 0.564 0.406
Sn 0.395 0.297 0.939
Sn 0.548 0.952 0.967
Sn 0.325 0.473 0.722
Sn 0.145 0.775 0.764
H 0.003 0.206 0.627
H 0.093 0.310 0.918
H 0.537 0.986 0.526
H 0.780 0.933 0.039
H 0.340 0.848 0.699
H 0.522 0.035 0.728
H 0.051 0.431 0.738
H 0.335 0.309 0.040
H 0.738 0.561 0.027
H 0.308 0.134 0.323
H 0.096 0.334 0.197
H 0.360 0.922 0.047
H 0.620 0.235 0.378
H 0.093 0.134 0.650
H 0.953 0.427 0.332
H 0.615 0.322 0.208
H 0.204 0.648 0.219
H 0.801 0.406 0.523
H 0.484 0.121 0.729
H 0.365 0.538 0.369
H 0.702 0.792 0.307
H 0.232 0.556 0.617
H 0.023 0.002 0.226
H 0.404 0.776 0.425
H 0.901 0.719 0.445
H 0.945 0.981 0.378
H 0.907 0.854 0.689
Rb has 2 to 10 H at 2.74–3.38 Å (uncounted ones from 3.31); Ca has 6 or 7 H at 2.19–2.53 Å; Sn has 2 H at 1.80–1.84 Å; H–H contacts of 0.75 Å.
By those neighbours, the Rb polyhedra share corners, edges and faces with one another and form sheets; the Ca polyhedra share corners, edges and faces with one another and form sheets; no two Sn share an anion. All the bonds between cations and anions together form a three-dimensional network.

A calculation below may use another cell or other axes, or relax the structure again.

## Thermal expansion and heat capacity of polymorph S12

The phonons here are calculated in the learned interatomic potential that was used for the structure search.

A harmonic crystal doesn't expand. A real one does because its frequencies change with strain, so that straining it can lower the phonons' free energy at the cost of some elastic energy. Two routes are taken. The first expands to first order about the static structure, which gives every direction. The second finds the least of the free energy over several volumes, which also gives the bulk modulus against temperature, but it keeps the static shape of the cell at each volume. Neither includes the change of frequency that the phonons' own amplitudes bring.

### Polymorph S12

The structure (P1, 45 atoms) was taken from DFT and relaxed again in the learned potential, since phonons need a structure at rest in the forces that are used. Its volume went from 19.878 to 19.703 Å³ per atom, a change of −0.9%, and the furthest that an atom moved within the cell was 0.925 Å. The conventional cell is then a = 5.951, b = 9.168 and c = 17.427 Å, with α = 78.5°, β = 90.0° and γ = 72.5°.

The force constants come from moving each of the 45 atoms of the primitive cell by ±0.02 Å along three axes, in a supercell of 360 atoms whose shortest repeat is 20.9 Å. On a mesh of 12×8×4 wave vectors, which avoids Γ, the frequencies reach 127.76 THz and average 16.23 THz. The lowest is 0.11 THz, so none is imaginary.

The mesh's modes are spread as follows, per atom of the crystal. Each mode is divided among the elements by their shares of its kinetic energy.

| Frequency (THz) | All | H | Ca | Rb | Sn |
| --- | --- | --- | --- | --- | --- |
| 0.00 to 4.26 | 1.0049 | 0.0560 | 0.1208 | 0.5930 | 0.2351 |
| 4.26 to 8.52 | 0.3507 | 0.1179 | 0.1988 | 0.0060 | 0.0280 |
| 8.52 to 12.78 | 0.2028 | 0.1989 | 0.0030 | 0.0004 | 0.0005 |
| 12.78 to 17.04 | 0.2508 | 0.2476 | 0.0026 | 0.0002 | 0.0004 |
| 17.04 to 21.30 | 0.2617 | 0.2582 | 0.0025 | 0.0002 | 0.0008 |
| 21.30 to 25.55 | 0.3068 | 0.3038 | 0.0023 | 0.0001 | 0.0006 |
| 25.55 to 29.81 | 0.2001 | 0.1984 | 0.0017 | 0.0000 | 0.0000 |
| 29.81 to 34.07 | 0.0949 | 0.0939 | 0.0010 | 0.0000 | 0.0000 |
| 34.07 to 38.33 | 0.0829 | 0.0823 | 0.0005 | 0.0000 | 0.0000 |
| 38.33 to 42.59 | 0.0222 | 0.0221 | 0.0002 | 0.0000 | 0.0000 |
| 42.59 to 46.85 | 0.0667 | 0.0662 | 0.0000 | 0.0000 | 0.0005 |
| 46.85 to 51.11 | 0.1111 | 0.1103 | 0.0000 | 0.0000 | 0.0008 |
| 123.51 to 127.77 | 0.0444 | 0.0444 | 0.0000 | 0.0000 | 0.0000 |

#### Heat capacity and entropy

With x = hν/kT, a mode adds k·x²eˣ/(eˣ − 1)² to the heat capacity, k[x/(eˣ − 1) − ln(1 − e⁻ˣ)] to the entropy, and hν/2 + kT ln(1 − e⁻ˣ) to the free energy. These are averaged over the mesh, and given per atom. The mean square frequency is 620.99 THz², which corresponds to a Debye temperature of (h/k)·√(5⟨ν²⟩/3) = 1544 K.

| T (K) | Free energy (meV) | Energy (meV) | Entropy (k) | Cv (k) | Cv (J/(g K)) |
| --- | --- | --- | --- | --- | --- |
| 0 | 100.66 | 100.66 | 0.0000 | 0.0000 | 0.0000 |
| 30 | 100.41 | 101.16 | 0.2888 | 0.4865 | 0.1237 |
| 40 | 100.10 | 101.65 | 0.4516 | 0.6456 | 0.1641 |
| 50 | 99.64 | 102.26 | 0.6095 | 0.7694 | 0.1956 |
| 75 | 97.93 | 104.17 | 0.9660 | 0.9879 | 0.2512 |
| 100 | 95.51 | 106.47 | 1.2722 | 1.1412 | 0.2901 |
| 125 | 92.48 | 109.07 | 1.5408 | 1.2681 | 0.3224 |
| 150 | 88.89 | 111.93 | 1.7823 | 1.3837 | 0.3518 |
| 200 | 80.27 | 118.36 | 2.2100 | 1.5964 | 0.4059 |
| 250 | 69.92 | 125.65 | 2.5871 | 1.7856 | 0.4540 |
| 300 | 58.03 | 133.71 | 2.9275 | 1.9496 | 0.4957 |
| 350 | 44.73 | 142.42 | 3.2388 | 2.0888 | 0.5311 |
| 400 | 30.15 | 151.68 | 3.5256 | 2.2060 | 0.5609 |
| 450 | 14.38 | 161.40 | 3.7913 | 2.3044 | 0.5859 |
| 500 | −2.49 | 171.51 | 4.0384 | 2.3869 | 0.6068 |
| 600 | −39.26 | 192.66 | 4.4856 | 2.5151 | 0.6394 |
| 700 | −79.65 | 214.76 | 4.8806 | 2.6076 | 0.6629 |
| 800 | −123.25 | 237.54 | 5.2335 | 2.6758 | 0.6803 |
| 900 | −169.75 | 260.83 | 5.5518 | 2.7273 | 0.6934 |
| 1000 | −218.86 | 284.51 | 5.8413 | 2.7672 | 0.7035 |

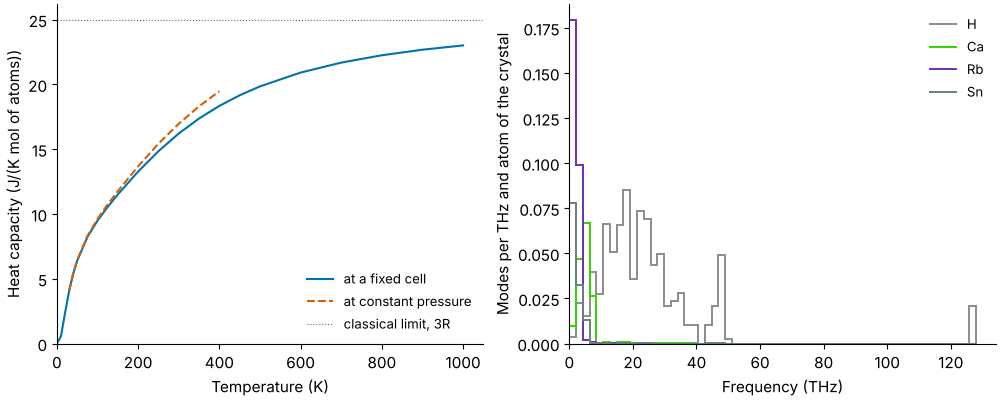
The lattice's heat capacity in S12 (left), and the density of the phonons from which it comes, divided among the elements by their shares of each mode's kinetic energy (right). The curve at constant pressure ends before the strain from warming passes 1.7% in the mean or 3% in one direction.

#### Stiffness

The cell was strained by ±0.6% in each of the six Voigt directions, with shears as engineering strains, and its atoms were relaxed each time. x, y and z are the Cartesian axes in which the conventional cell's unit vectors are a = (1.000, −0.004, −0.001), b = (0.305, 0.952, 0.004), c = (0.001, 0.204, 0.979). Stresses are in GPa, and positive in tension.

| Strain | xx | yy | zz | yz | xz | xy | Energy (meV/atom) | Largest shift (Å) |
| --- | --- | --- | --- | --- | --- | --- | --- | --- |
| +xx | 0.162 | 0.046 | 0.052 | 0.000 | −0.002 | 0.002 | 0.060 | 0.020 |
| −xx | −0.165 | −0.049 | −0.055 | −0.001 | 0.001 | −0.001 | 0.060 | 0.019 |
| +yy | 0.047 | 0.205 | 0.038 | 0.010 | 0.002 | −0.025 | 0.075 | 0.035 |
| −yy | −0.049 | −0.211 | −0.040 | −0.012 | −0.002 | 0.026 | 0.077 | 0.031 |
| +zz | 0.051 | 0.038 | 0.095 | −0.011 | −0.005 | 0.000 | 0.037 | 0.045 |
| −zz | −0.055 | −0.041 | −0.102 | 0.012 | 0.004 | 0.002 | 0.037 | 0.059 |
| +yz | 0.001 | 0.010 | −0.010 | 0.029 | 0.003 | −0.003 | 0.010 | 0.022 |
| −yz | −0.001 | −0.012 | 0.012 | −0.028 | −0.002 | 0.004 | 0.010 | 0.026 |
| +xz | −0.002 | 0.001 | −0.004 | 0.001 | 0.039 | −0.005 | 0.015 | 0.039 |
| −xz | 0.001 | −0.003 | 0.003 | −0.002 | −0.041 | 0.006 | 0.014 | 0.032 |
| +xy | 0.001 | −0.024 | 0.000 | −0.003 | −0.005 | 0.041 | 0.015 | 0.026 |
| −xy | −0.002 | 0.024 | 0.002 | 0.004 | 0.006 | −0.041 | 0.015 | 0.031 |

Each column of the stiffness is the difference between two such stresses over 0.012. So C₁₁ = (0.162 − (−0.165))/0.012 = 27.3 GPa. Making the matrix symmetric and giving it the relaxed structure's symmetry changes no entry by more than 0.1 GPa.

| C (GPa) | xx | yy | zz | yz | xz | xy |
| --- | --- | --- | --- | --- | --- | --- |
| xx | 27.3 | 8.0 | 8.9 | 0.1 | −0.3 | 0.2 |
| yy | 8.0 | 34.7 | 6.5 | 1.8 | 0.4 | −4.1 |
| zz | 8.9 | 6.5 | 16.4 | −1.9 | −0.7 | −0.2 |
| yz | 0.1 | 1.8 | −1.9 | 4.7 | 0.4 | −0.6 |
| xz | −0.3 | 0.4 | −0.7 | 0.4 | 6.7 | −0.9 |
| xy | 0.2 | −4.1 | −0.2 | −0.6 | −0.9 | 6.8 |

Its least eigenvalue is 4.1 GPa, so it resists every strain. Its inverse is the compliance S, and one over the sum of S's upper left nine entries is the static bulk modulus under even pressure, 12.4 GPa.

#### Grüneisen parameters

The force constants were calculated again in each of the twelve strained cells. A mode with eigenvector e and angular frequency ω then has γᵢ = −⟨e|∂D/∂εᵢ|e⟩/(2ω²) = −∂ln ω/∂εᵢ, where D is the dynamical matrix, and its volume parameter is the mean of γ along x, y and z. The optical modes at Γ are these. Modes within 0.005 THz share their mean. No separate long-range electric term is added to the phonons, so the splitting of longitudinal from transverse optical modes is missing at Γ and rough near it.

| Mode | THz | Mostly | γ xx | γ yy | γ zz | γ volume |
| --- | --- | --- | --- | --- | --- | --- |
| 4 | 0.68 | Rb 55% | 2.44 | 2.17 | 2.14 | 2.25 |
| 5 | 0.76 | Sn 53% | 3.21 | 2.68 | 2.25 | 2.71 |
| 6 | 0.89 | Rb 45% | −0.71 | 1.03 | 2.36 | 0.89 |
| 7 | 0.92 | Sn 52% | 1.87 | 0.89 | 1.45 | 1.40 |
| 8 | 0.94 | Rb 69% | −0.60 | 1.13 | 3.25 | 1.26 |
| 9 | 0.98 | Rb 88% | −1.68 | −1.73 | 4.47 | 0.36 |
| 10 | 1.04 | Rb 63% | 0.58 | 1.33 | 1.05 | 0.99 |
| 11 | 1.21 | Rb 66% | 1.67 | 1.91 | 2.88 | 2.15 |
| 12 | 1.26 | Rb 66% | 0.24 | 1.76 | 1.36 | 1.12 |
| 13 | 1.36 | Sn 66% | 1.76 | 1.47 | 1.70 | 1.64 |
| 14 | 1.39 | Rb 67% | 2.26 | 1.28 | 1.18 | 1.57 |
| 15 | 1.44 | Rb 54% | 1.53 | 1.36 | 2.15 | 1.68 |
| 16 | 1.51 | Rb 77% | 2.45 | 1.46 | 1.72 | 1.88 |
| 17 | 1.61 | Rb 75% | 1.26 | 2.34 | 1.52 | 1.71 |
| 18 | 1.66 | Rb 81% | 1.59 | 1.22 | 0.52 | 1.11 |
| 19 | 1.75 | Rb 72% | 1.33 | 2.18 | 2.16 | 1.89 |
| 20 | 1.80 | Rb 66% | 1.73 | 0.96 | 1.42 | 1.37 |
| 21 | 1.84 | Rb 76% | 1.53 | 2.16 | 1.57 | 1.75 |
| 22 | 1.87 | Rb 53% | 1.65 | 1.17 | 0.83 | 1.22 |
| 23 | 1.95 | Rb 85% | 0.81 | 2.22 | 0.94 | 1.32 |
| 24 | 1.97 | Rb 84% | 1.72 | 1.32 | 1.22 | 1.42 |
| 25 | 2.04 | Rb 82% | 1.17 | 2.17 | 0.99 | 1.44 |
| 26 | 2.08 | Rb 74% | 1.67 | 1.29 | 1.31 | 1.42 |
| 27 | 2.18 | Rb 89% | 0.85 | 1.58 | 1.74 | 1.39 |
| 28 | 2.27 | Rb 78% | 1.38 | 3.19 | 2.16 | 2.24 |
| 29 | 2.33 | Rb 76% | 2.41 | 0.61 | 3.47 | 2.16 |
| 30 | 2.34 | Rb 54% | 2.41 | 0.61 | 3.47 | 2.16 |
| 31 | 2.39 | Rb 81% | 0.77 | 2.25 | 1.62 | 1.55 |
| 32 | 2.49 | Rb 72% | 2.30 | 0.76 | 2.47 | 1.84 |
| 33 | 2.53 | Rb 71% | 1.47 | 1.03 | 1.37 | 1.29 |
| 34 | 2.58 | Rb 57% | 1.01 | 2.37 | 1.24 | 1.54 |
| 35 | 2.59 | Rb 77% | 1.45 | 1.07 | 1.20 | 1.24 |
| 36 | 2.62 | Rb 64% | 1.50 | 0.55 | 1.75 | 1.27 |
| 37 | 2.65 | Rb 85% | 1.17 | 1.19 | 1.15 | 1.17 |
| 38 | 2.72 | Rb 62% | 2.33 | 0.43 | 1.34 | 1.37 |
| 39 | 2.79 | Rb 75% | 2.19 | 0.89 | 1.14 | 1.41 |
| 40 | 3.18 | H 82% | 0.31 | 3.08 | 2.89 | 2.09 |
| 41 | 3.51 | Ca 85% | 0.22 | −1.42 | 0.14 | −0.36 |
| 42 | 3.62 | Ca 60% | 1.02 | 0.45 | 0.80 | 0.76 |
| 43 | 4.00 | H 85% | −1.66 | 4.42 | −3.37 | −0.20 |
| 44 | 4.15 | Ca 85% | 0.63 | 0.35 | 0.43 | 0.47 |
| 45 | 4.22 | Ca 49% | 0.09 | 0.76 | 0.22 | 0.36 |
| 46 | 4.23 | Sn 50% | 0.22 | 0.79 | 0.38 | 0.46 |
| 47 | 4.62 | Ca 90% | 0.63 | −0.17 | 0.17 | 0.21 |
| 48 | 4.65 | Ca 91% | 0.45 | 0.48 | 0.67 | 0.53 |
| 49 | 4.71 | Sn 93% | 0.15 | 1.89 | 0.41 | 0.82 |
| 50 | 5.01 | Ca 93% | 0.80 | 0.77 | 0.29 | 0.62 |
| 51 | 5.45 | Ca 95% | 0.63 | 0.60 | 0.19 | 0.48 |
| 52 | 6.05 | H 50% | 1.54 | 2.26 | 0.65 | 1.48 |
| 53 | 6.10 | H 53% | 1.68 | 2.30 | 0.84 | 1.61 |
| 54 | 6.25 | H 90% | −0.78 | 5.44 | 1.83 | 2.16 |
| 55 | 6.37 | Ca 90% | 0.92 | 0.97 | 0.50 | 0.80 |
| 56 | 6.49 | H 71% | 2.88 | 4.01 | 7.37 | 4.76 |
| 57 | 6.55 | Ca 70% | 1.09 | 2.52 | 2.62 | 2.08 |
| 58 | 6.93 | H 94% | 1.77 | 2.31 | 0.41 | 1.50 |
| 59 | 7.02 | Ca 92% | 0.60 | 1.53 | 0.10 | 0.74 |
| 60 | 7.37 | H 97% | 2.20 | 2.80 | 0.50 | 1.83 |
| 61 | 7.91 | Ca 95% | 0.95 | 0.45 | 0.17 | 0.52 |
| 62 | 9.03 | H 99% | 1.14 | 3.53 | 1.03 | 1.90 |
| 63 | 9.73 | H 97% | 2.51 | 0.78 | 1.70 | 1.66 |
| 64 | 10.18 | H 94% | 3.14 | 0.37 | 0.24 | 1.25 |
| 65 | 10.39 | H 99% | 7.16 | 0.62 | −0.75 | 2.35 |
| 66 | 11.44 | H 96% | 3.01 | 0.63 | 0.59 | 1.41 |
| 67 | 11.79 | H 99% | 2.06 | 1.05 | 0.39 | 1.16 |
| 68 | 12.09 | H 99% | 1.55 | 1.11 | 0.84 | 1.16 |
| 69 | 12.25 | H 98% | 1.56 | 0.35 | 0.62 | 0.84 |
| 70 | 12.40 | H 99% | 1.74 | 1.24 | 0.70 | 1.22 |
| 71 | 12.50 | H 99% | 1.29 | 0.55 | 1.01 | 0.95 |
| 72 | 13.74 | H 98% | 2.00 | 0.47 | 0.62 | 1.03 |
| 73 | 14.08 | H 99% | 2.33 | 0.53 | 0.34 | 1.07 |
| 74 | 14.42 | H 99% | 0.47 | 0.10 | 1.81 | 0.79 |
| 75 | 14.84 | H 100% | 0.47 | 1.45 | 0.44 | 0.79 |
| 76 | 15.04 | H 99% | 0.54 | 1.07 | 0.44 | 0.69 |
| 77 | 15.30 | H 99% | 0.69 | 0.34 | 0.67 | 0.57 |
| 78 | 15.61 | H 100% | 0.92 | 0.46 | 1.58 | 0.99 |
| 79 | 15.73 | H 98% | 0.76 | 0.40 | 0.57 | 0.57 |
| 80 | 16.27 | H 98% | 0.97 | 0.52 | 0.45 | 0.65 |
| 81 | 16.56 | H 99% | 1.15 | 1.25 | 1.33 | 1.24 |
| 82 | 16.92 | H 99% | 0.42 | 1.09 | 0.31 | 0.61 |
| 83 | 17.02 | H 99% | 0.44 | 0.63 | 0.31 | 0.46 |
| 84 | 17.31 | H 98% | 0.72 | 0.84 | −0.09 | 0.49 |
| 85 | 17.50 | H 99% | 0.35 | 0.87 | 0.41 | 0.54 |
| 86 | 17.68 | H 98% | 0.91 | 0.76 | 0.11 | 0.59 |
| 87 | 17.94 | H 99% | 0.37 | 1.02 | 0.29 | 0.56 |
| 88 | 18.10 | H 99% | 0.38 | 0.94 | 1.79 | 1.04 |
| 89 | 18.65 | H 98% | 0.37 | 0.32 | 1.13 | 0.61 |
| 90 | 18.77 | H 99% | 0.29 | 1.23 | 0.33 | 0.62 |
| 91 | 19.06 | H 99% | 0.54 | 1.18 | 0.32 | 0.68 |
| 92 | 19.89 | H 98% | 0.38 | 1.00 | 0.51 | 0.63 |
| 93 | 20.67 | H 99% | 0.89 | 0.49 | 0.46 | 0.61 |
| 94 | 21.36 | H 98% | 0.35 | 0.53 | 0.72 | 0.53 |
| 95 | 22.00 | H 99% | 0.54 | 0.95 | 0.70 | 0.73 |
| 96 | 22.58 | H 99% | 0.57 | 0.74 | 0.33 | 0.55 |
| 97 | 22.78 | H 99% | 0.27 | 0.18 | 0.43 | 0.29 |
| 98 | 22.96 | H 99% | 0.24 | 0.32 | 0.15 | 0.23 |
| 99 | 23.02 | H 99% | 0.22 | 0.40 | 0.16 | 0.26 |
| 100 | 23.05 | H 99% | 0.40 | 0.52 | 0.28 | 0.40 |
| 101 | 23.36 | H 99% | 0.28 | 0.56 | 0.19 | 0.35 |
| 102 | 23.77 | H 99% | 0.60 | 0.03 | 0.28 | 0.30 |
| 103 | 23.88 | H 99% | 0.17 | 0.64 | 1.14 | 0.65 |
| 104 | 24.14 | H 98% | 0.52 | 1.32 | 0.08 | 0.64 |
| 105 | 24.50 | H 99% | 0.49 | 0.66 | 0.32 | 0.49 |
| 106 | 25.00 | H 99% | 0.55 | 0.55 | 0.51 | 0.54 |
| 107 | 25.19 | H 100% | 0.08 | 0.82 | 0.49 | 0.47 |
| 108 | 25.80 | H 99% | 0.31 | 0.51 | 0.29 | 0.37 |
| 109 | 26.03 | H 99% | 0.59 | 0.33 | 0.33 | 0.42 |
| 110 | 26.75 | H 99% | 0.37 | 0.23 | 0.23 | 0.28 |
| 111 | 27.07 | H 99% | 0.51 | 0.52 | 0.19 | 0.40 |
| 112 | 27.32 | H 99% | 0.56 | 0.70 | 0.39 | 0.55 |
| 113 | 28.06 | H 99% | 0.44 | 1.22 | 0.34 | 0.67 |
| 114 | 28.43 | H 99% | 0.35 | 0.56 | 0.16 | 0.36 |
| 115 | 28.92 | H 99% | 0.40 | 0.38 | 0.12 | 0.30 |
| 116 | 29.10 | H 99% | 0.77 | 0.31 | 0.13 | 0.40 |
| 117 | 30.48 | H 99% | 0.40 | 0.38 | 0.09 | 0.29 |
| 118 | 30.98 | H 99% | 0.32 | 0.37 | 0.13 | 0.28 |
| 119 | 32.15 | H 99% | 0.49 | 1.84 | 0.17 | 0.83 |
| 120 | 32.93 | H 99% | 0.72 | 0.53 | 0.28 | 0.51 |
| 121 | 33.93 | H 99% | 0.17 | 0.32 | 0.17 | 0.22 |
| 122 | 34.42 | H 99% | 0.52 | 1.01 | 0.12 | 0.55 |
| 123 | 35.69 | H 99% | 0.33 | 0.74 | 0.10 | 0.39 |
| 124 | 36.40 | H 100% | 0.66 | 0.99 | 0.28 | 0.64 |
| 125 | 39.05 | H 99% | 0.58 | 0.30 | 0.44 | 0.44 |
| 126 | 44.06 | H 99% | 0.00 | 0.29 | 0.09 | 0.13 |
| 127 | 45.37 | H 99% | 0.22 | −0.08 | 0.05 | 0.06 |
| 128 | 46.13 | H 99% | 0.23 | −0.01 | 0.12 | 0.11 |
| 129 | 46.89 | H 99% | 0.26 | 0.19 | 0.25 | 0.23 |
| 130 | 47.45 | H 99% | 0.26 | 0.21 | 0.35 | 0.27 |
| 131 | 47.75 | H 99% | 0.21 | 0.20 | 0.34 | 0.25 |
| 132 | 48.06 | H 99% | 0.28 | 0.08 | 0.01 | 0.13 |
| 133 | 48.87 | H 99% | 0.29 | 0.12 | −0.08 | 0.11 |
| 134 | 127.19 | H 100% | −0.01 | −0.02 | −0.11 | −0.05 |
| 135 | 127.75 | H 100% | −0.06 | −0.04 | −0.08 | −0.06 |

Over the whole mesh, with the branches numbered by frequency at each wave vector:

| Branch | Range (THz) | Mean γ | Its standard deviation | Heat capacity at 300 K (k) | Mostly |
| --- | --- | --- | --- | --- | --- |
| 1 | 0.11 to 0.64 | 0.64 | 1.03 | 0.999 | Rb 63% |
| 2 | 0.18 to 0.80 | 0.29 | 0.84 | 0.999 | Rb 71% |
| 3 | 0.27 to 0.99 | 1.16 | 0.66 | 0.999 | Rb 53% |
| 4 | 0.54 to 1.06 | 1.24 | 0.52 | 0.998 | Rb 50% |
| 5 | 0.65 to 1.08 | 1.41 | 0.57 | 0.998 | Rb 49% |
| 6 | 0.84 to 1.16 | 1.20 | 0.55 | 0.998 | Rb 54% |
| 7 | 0.91 to 1.18 | 1.25 | 0.43 | 0.998 | Rb 56% |
| 8 | 0.95 to 1.24 | 1.20 | 0.48 | 0.997 | Rb 54% |
| 9 | 0.99 to 1.28 | 1.14 | 0.51 | 0.997 | Rb 56% |
| 10 | 1.08 to 1.32 | 1.45 | 0.38 | 0.997 | Rb 57% |
| 11 | 1.18 to 1.37 | 1.45 | 0.28 | 0.996 | Rb 61% |
| 12 | 1.25 to 1.44 | 1.45 | 0.23 | 0.996 | Rb 56% |
| 13 | 1.31 to 1.49 | 1.42 | 0.23 | 0.996 | Rb 57% |
| 14 | 1.35 to 1.57 | 1.39 | 0.25 | 0.995 | Rb 65% |
| 15 | 1.43 to 1.62 | 1.44 | 0.21 | 0.995 | Rb 70% |
| 16 | 1.50 to 1.67 | 1.42 | 0.24 | 0.995 | Rb 75% |
| 17 | 1.57 to 1.70 | 1.43 | 0.20 | 0.994 | Rb 76% |
| 18 | 1.62 to 1.75 | 1.47 | 0.23 | 0.994 | Rb 79% |
| 19 | 1.68 to 1.79 | 1.55 | 0.17 | 0.994 | Rb 79% |
| 20 | 1.74 to 1.84 | 1.52 | 0.17 | 0.993 | Rb 78% |
| 21 | 1.80 to 1.88 | 1.49 | 0.16 | 0.993 | Rb 80% |
| 22 | 1.83 to 1.93 | 1.49 | 0.15 | 0.992 | Rb 80% |
| 23 | 1.88 to 2.00 | 1.57 | 0.21 | 0.992 | Rb 79% |
| 24 | 1.93 to 2.04 | 1.74 | 0.18 | 0.992 | Rb 74% |
| 25 | 1.98 to 2.08 | 1.68 | 0.23 | 0.991 | Rb 74% |
| 26 | 2.06 to 2.15 | 1.55 | 0.19 | 0.991 | Rb 75% |
| 27 | 2.12 to 2.20 | 1.56 | 0.21 | 0.990 | Rb 76% |
| 28 | 2.17 to 2.30 | 1.73 | 0.30 | 0.990 | Rb 76% |
| 29 | 2.20 to 2.34 | 1.75 | 0.26 | 0.989 | Rb 76% |
| 30 | 2.26 to 2.37 | 1.80 | 0.37 | 0.989 | Rb 73% |
| 31 | 2.33 to 2.41 | 1.70 | 0.45 | 0.988 | Rb 70% |
| 32 | 2.39 to 2.49 | 1.78 | 0.23 | 0.987 | Rb 71% |
| 33 | 2.45 to 2.53 | 1.61 | 0.30 | 0.987 | Rb 68% |
| 34 | 2.49 to 2.58 | 1.34 | 0.23 | 0.986 | Rb 70% |
| 35 | 2.56 to 2.65 | 1.22 | 0.22 | 0.986 | Rb 74% |
| 36 | 2.61 to 2.69 | 1.16 | 0.18 | 0.985 | Rb 74% |
| 37 | 2.66 to 2.80 | 0.91 | 0.32 | 0.984 | Rb 68% |
| 38 | 2.73 to 2.97 | 1.21 | 0.21 | 0.983 | Rb 61% |
| 39 | 2.79 to 3.30 | 0.84 | 0.23 | 0.980 | Ca 49% |
| 40 | 3.17 to 3.38 | 1.46 | 0.49 | 0.977 | H 68% |
| 41 | 3.30 to 3.58 | 0.49 | 0.22 | 0.974 | Ca 70% |
| 42 | 3.53 to 3.86 | 0.36 | 0.32 | 0.972 | Ca 81% |
| 43 | 3.86 to 4.03 | −0.14 | 0.45 | 0.967 | H 56% |
| 44 | 4.00 to 4.21 | 0.08 | 0.38 | 0.965 | Ca 54% |
| 45 | 4.09 to 4.26 | 0.55 | 0.13 | 0.963 | Sn 54% |
| 46 | 4.23 to 4.38 | 0.51 | 0.16 | 0.962 | Ca 49% |
| 47 | 4.35 to 4.61 | 0.42 | 0.10 | 0.957 | Ca 89% |
| 48 | 4.58 to 4.70 | 0.69 | 0.15 | 0.955 | Sn 64% |
| 49 | 4.69 to 4.93 | 0.58 | 0.16 | 0.953 | Ca 64% |
| 50 | 4.78 to 5.19 | 0.51 | 0.08 | 0.948 | Ca 93% |
| 51 | 5.10 to 5.52 | 0.59 | 0.08 | 0.942 | Ca 94% |
| 52 | 5.30 to 6.05 | 0.56 | 0.15 | 0.935 | Ca 93% |
| 53 | 5.81 to 6.09 | 2.03 | 0.88 | 0.927 | H 67% |
| 54 | 6.02 to 6.38 | 1.38 | 0.90 | 0.923 | Ca 61% |
| 55 | 6.13 to 6.51 | 2.08 | 2.01 | 0.918 | Ca 60% |
| 56 | 6.39 to 6.73 | 3.75 | 2.31 | 0.914 | H 64% |
| 57 | 6.51 to 7.17 | 2.86 | 1.84 | 0.905 | H 78% |
| 58 | 6.94 to 7.34 | 1.56 | 0.38 | 0.898 | H 81% |
| 59 | 7.04 to 7.55 | 1.35 | 0.58 | 0.892 | H 57% |
| 60 | 7.37 to 7.75 | 1.13 | 0.36 | 0.886 | H 51% |
| 61 | 7.62 to 7.92 | 0.78 | 0.30 | 0.880 | Ca 71% |
| 62 | 9.02 to 9.24 | 1.88 | 0.06 | 0.840 | H 99% |
| 63 | 9.67 to 10.05 | 1.57 | 0.09 | 0.814 | H 98% |
| 64 | 10.04 to 11.26 | 0.98 | 0.14 | 0.791 | H 93% |
| 65 | 10.41 to 11.84 | 1.79 | 0.51 | 0.768 | H 99% |
| 66 | 11.46 to 12.22 | 1.22 | 0.10 | 0.747 | H 98% |
| 67 | 11.79 to 12.31 | 1.15 | 0.10 | 0.740 | H 98% |
| 68 | 12.06 to 12.44 | 1.20 | 0.10 | 0.734 | H 99% |
| 69 | 12.26 to 12.55 | 1.06 | 0.14 | 0.726 | H 99% |
| 70 | 12.38 to 13.03 | 1.16 | 0.21 | 0.719 | H 99% |
| 71 | 12.51 to 13.33 | 1.14 | 0.24 | 0.711 | H 99% |
| 72 | 13.50 to 14.15 | 1.07 | 0.14 | 0.678 | H 98% |
| 73 | 13.89 to 14.34 | 1.01 | 0.11 | 0.663 | H 99% |
| 74 | 14.30 to 14.71 | 0.90 | 0.06 | 0.651 | H 99% |
| 75 | 14.67 to 14.84 | 0.87 | 0.05 | 0.641 | H 99% |
| 76 | 14.85 to 15.05 | 0.68 | 0.07 | 0.633 | H 99% |
| 77 | 14.95 to 15.55 | 0.57 | 0.09 | 0.623 | H 98% |
| 78 | 15.30 to 15.66 | 1.02 | 0.08 | 0.611 | H 99% |
| 79 | 15.60 to 16.08 | 0.77 | 0.15 | 0.604 | H 99% |
| 80 | 16.04 to 16.37 | 0.79 | 0.15 | 0.589 | H 99% |
| 81 | 16.56 to 17.00 | 0.75 | 0.26 | 0.565 | H 99% |
| 82 | 16.93 to 17.19 | 0.55 | 0.12 | 0.557 | H 99% |
| 83 | 17.02 to 17.42 | 0.57 | 0.11 | 0.553 | H 99% |
| 84 | 17.19 to 17.53 | 0.58 | 0.05 | 0.547 | H 98% |
| 85 | 17.50 to 17.60 | 0.56 | 0.04 | 0.539 | H 99% |
| 86 | 17.65 to 18.04 | 0.64 | 0.11 | 0.528 | H 99% |
| 87 | 17.89 to 18.11 | 0.74 | 0.15 | 0.522 | H 99% |
| 88 | 18.08 to 18.46 | 1.04 | 0.22 | 0.511 | H 99% |
| 89 | 18.47 to 18.96 | 0.66 | 0.16 | 0.499 | H 99% |
| 90 | 18.77 to 19.43 | 0.49 | 0.05 | 0.484 | H 99% |
| 91 | 19.07 to 19.92 | 0.63 | 0.08 | 0.466 | H 98% |
| 92 | 19.90 to 20.49 | 0.61 | 0.04 | 0.446 | H 98% |
| 93 | 20.57 to 21.21 | 0.58 | 0.04 | 0.422 | H 99% |
| 94 | 21.23 to 21.58 | 0.59 | 0.06 | 0.409 | H 99% |
| 95 | 21.67 to 22.15 | 0.69 | 0.05 | 0.393 | H 99% |
| 96 | 22.17 to 22.60 | 0.57 | 0.05 | 0.379 | H 99% |
| 97 | 22.68 to 22.84 | 0.41 | 0.07 | 0.367 | H 99% |
| 98 | 22.85 to 23.06 | 0.26 | 0.07 | 0.361 | H 99% |
| 99 | 22.99 to 23.15 | 0.24 | 0.10 | 0.358 | H 99% |
| 100 | 23.06 to 23.37 | 0.30 | 0.05 | 0.352 | H 99% |
| 101 | 23.27 to 23.56 | 0.43 | 0.05 | 0.347 | H 99% |
| 102 | 23.58 to 23.90 | 0.49 | 0.08 | 0.339 | H 99% |
| 103 | 23.86 to 24.13 | 0.45 | 0.07 | 0.331 | H 99% |
| 104 | 24.13 to 24.52 | 0.52 | 0.05 | 0.323 | H 99% |
| 105 | 24.42 to 24.67 | 0.57 | 0.05 | 0.316 | H 99% |
| 106 | 24.80 to 25.25 | 0.47 | 0.05 | 0.303 | H 99% |
| 107 | 25.14 to 25.55 | 0.45 | 0.06 | 0.294 | H 99% |
| 108 | 25.59 to 25.86 | 0.46 | 0.04 | 0.285 | H 99% |
| 109 | 26.02 to 26.53 | 0.42 | 0.03 | 0.272 | H 99% |
| 110 | 26.70 to 27.35 | 0.30 | 0.09 | 0.255 | H 99% |
| 111 | 27.10 to 27.61 | 0.44 | 0.08 | 0.246 | H 99% |
| 112 | 27.33 to 28.07 | 0.51 | 0.06 | 0.236 | H 99% |
| 113 | 27.99 to 28.28 | 0.49 | 0.10 | 0.230 | H 99% |
| 114 | 28.24 to 28.49 | 0.40 | 0.07 | 0.225 | H 99% |
| 115 | 28.84 to 29.20 | 0.33 | 0.05 | 0.212 | H 99% |
| 116 | 29.10 to 29.63 | 0.36 | 0.05 | 0.204 | H 99% |
| 117 | 29.88 to 30.49 | 0.32 | 0.02 | 0.191 | H 99% |
| 118 | 30.02 to 31.15 | 0.33 | 0.04 | 0.181 | H 99% |
| 119 | 32.01 to 32.27 | 0.75 | 0.07 | 0.157 | H 99% |
| 120 | 32.32 to 32.97 | 0.60 | 0.09 | 0.150 | H 99% |
| 121 | 33.94 to 34.57 | 0.24 | 0.02 | 0.126 | H 99% |
| 122 | 34.43 to 35.39 | 0.43 | 0.06 | 0.118 | H 99% |
| 123 | 35.68 to 36.02 | 0.39 | 0.01 | 0.107 | H 99% |
| 124 | 36.38 to 36.62 | 0.69 | 0.03 | 0.100 | H 99% |
| 125 | 39.05 to 39.26 | 0.44 | 0.00 | 0.075 | H 99% |
| 126 | 43.70 to 44.05 | 0.13 | 0.00 | 0.044 | H 99% |
| 127 | 45.38 to 45.73 | 0.07 | 0.01 | 0.036 | H 99% |
| 128 | 46.11 to 46.21 | 0.09 | 0.01 | 0.034 | H 99% |
| 129 | 46.90 to 47.29 | 0.23 | 0.01 | 0.030 | H 99% |
| 130 | 47.36 to 47.66 | 0.24 | 0.01 | 0.029 | H 99% |
| 131 | 47.63 to 48.21 | 0.21 | 0.07 | 0.027 | H 99% |
| 132 | 48.05 to 48.53 | 0.19 | 0.05 | 0.026 | H 99% |
| 133 | 48.79 to 49.07 | 0.14 | 0.02 | 0.025 | H 99% |
| 134 | 127.19 to 127.20 | −0.05 | 0.00 | 0.000 | H 100% |
| 135 | 127.75 to 127.76 | −0.06 | 0.00 | 0.000 | H 100% |

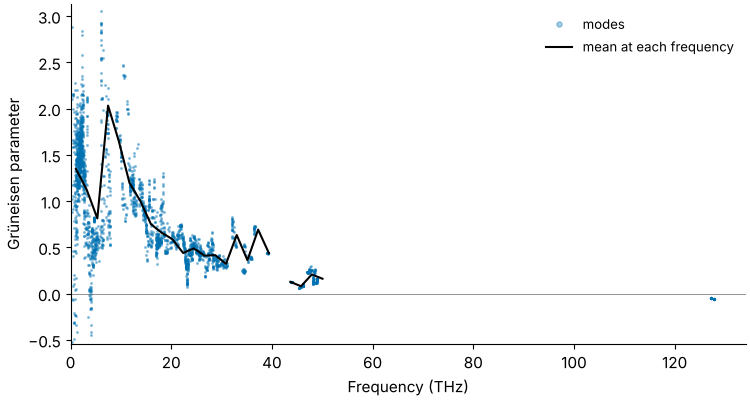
The volume Grüneisen parameters of 2,500 modes of S12 picked at random from the mesh, of which 29 lie outside the plot. A positive one softens as the crystal swells. Modes with a negative one hold 2.2% of the heat capacity at 300 K.

#### Expansion to first order

Warming at a fixed cell builds up a thermal pressure, positive in compression, whose slope with temperature is Σ c·γᵢ/V over the modes, where c is a mode's heat capacity. Letting the cell yield turns that into α = S·Σ c·γ/V. At 300 K, Cv = 1.9496 k per atom and V = 19.703 Å³ per atom, so Cv/V = 1.3661 MPa/K.

| Direction | γ, weighted by heat capacity | Thermal pressure's slope (MPa/K) | α (10⁻⁶/K) |
| --- | --- | --- | --- |
| xx | 1.084 | 1.481 | 25.30 |
| yy | 1.150 | 1.571 | 30.54 |
| zz | 1.116 | 1.525 | 60.25 |
| yz | −0.192 | −0.263 | −40.01 |
| xz | −0.308 | −0.421 | −55.88 |
| xy | −0.051 | −0.070 | −2.04 |

The first three add up to a volume coefficient of 116.1×10⁻⁶/K, and the shears are engineering strains. The tensor's principal values are 4.7, 29.8, 81.6×10⁻⁶/K. Zero-point motion alone swells the static cell by 2.89% in volume. The heat capacity at constant pressure adds T·V·α·C·α, which is 0.0905 k per atom at 300 K.

| T (K) | γ = αBV/Cv | α along a (10⁻⁶/K) | along b | along c | α volume | Volume over the static one (%) | Cp (J/(K mol of atoms)) |
| --- | --- | --- | --- | --- | --- | --- | --- |
| 30 | 1.340 | 2.35 | 0.48 | 24.72 | 36.75 | 2.937 | 4.056 |
| 40 | 1.309 | 4.67 | 3.20 | 29.28 | 47.64 | 2.980 | 5.390 |
| 50 | 1.281 | 6.27 | 5.74 | 32.23 | 55.53 | 3.031 | 6.434 |
| 75 | 1.241 | 8.87 | 10.76 | 37.28 | 69.11 | 3.188 | 8.294 |
| 100 | 1.223 | 11.24 | 14.40 | 40.69 | 78.64 | 3.374 | 9.620 |
| 125 | 1.206 | 13.71 | 17.29 | 43.04 | 86.16 | 3.580 | 10.734 |
| 150 | 1.185 | 16.09 | 19.73 | 44.80 | 92.45 | 3.803 | 11.761 |
| 200 | 1.140 | 20.10 | 23.75 | 47.43 | 102.53 | 4.292 | 13.679 |
| 250 | 1.095 | 23.10 | 26.85 | 49.42 | 110.20 | 4.825 | 15.420 |
| 300 | 1.056 | 25.34 | 29.25 | 50.96 | 116.09 | 5.391 | 16.962 |
| 350 | 1.025 | 27.05 | 31.09 | 52.16 | 120.65 | 5.983 | 18.307 |
| 400 | 0.999 | 28.37 | 32.50 | 53.08 | 124.21 | 6.596 | 19.473 |

Under 30 K the mesh is too coarse for the few modes that count. By 450 K the strain from warming has passed 1.7% in the mean or 3% in one direction, and a theory of first order gives no value.

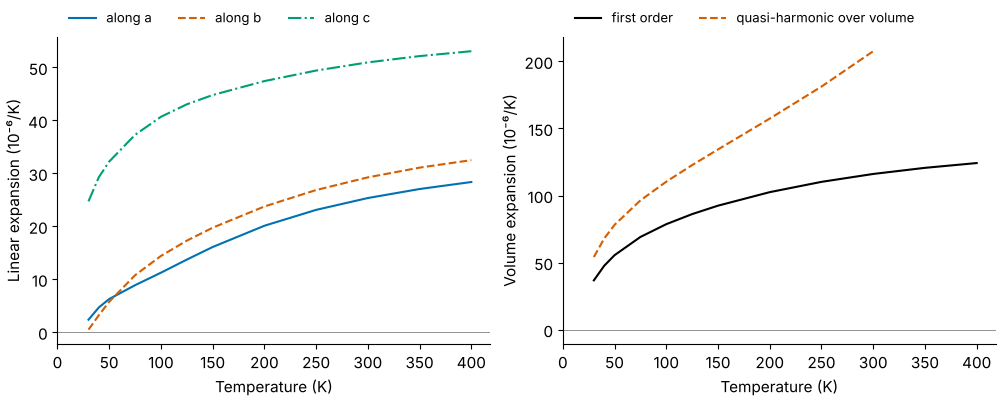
The coefficients of thermal expansion of S12, along the conventional cell's axes to first order (left) and of its volume (right). The first-order curves end before the strain from warming passes 1.7% in the mean or 3% in one direction. The quasi-harmonic curve ends where its least free energy leaves the volumes in the fit, or at 1,000 K.

#### The quasi-harmonic approximation over volume

At each of these volumes the cell's shape and the atoms were relaxed in the static potential, and the phonons were calculated again. Energies are in meV per atom, the static one being measured from the static minimum.

| Change (%) | Volume (Å³/atom) | Static energy | Static pressure (GPa) | Lowest mode (THz) | Mean (THz) | Phonons' free energy at 0 K | 300 K | 600 K | 900 K | In the fit |
| --- | --- | --- | --- | --- | --- | --- | --- | --- | --- | --- |
| −3.5 | 19.014 | 1.03 | 0.502 | 0.12 | 16.510 | 102.42 | 61.33 | −33.64 | −161.64 | no |
| −2.0 | 19.309 | 0.32 | 0.269 | 0.12 | 16.382 | 101.62 | 59.86 | −36.11 | −165.20 | yes |
| −1.0 | 19.506 | 0.08 | 0.129 | 0.09 | 16.300 | 101.12 | 58.83 | −37.90 | −167.79 | yes |
| 0.0 | 19.703 | 0.00 | 0.000 | 0.12 | 16.228 | 100.67 | 58.04 | −39.23 | −169.70 | yes |
| 1.0 | 19.900 | 0.08 | −0.121 | 0.12 | 16.160 | 100.25 | 57.23 | −40.62 | −171.71 | yes |
| 2.0 | 20.097 | 0.30 | −0.241 | 0.12 | 16.090 | 99.82 | 56.44 | −41.96 | −173.65 | yes |
| 3.5 | 20.393 | 0.90 | −0.410 | 0.12 | 15.985 | 99.16 | 55.07 | −44.34 | −177.09 | yes |
| 5.0 | 20.688 | 1.80 | −0.559 | 0.11 | 15.884 | 98.54 | 53.61 | −46.93 | −180.87 | yes |
| 7.0 | 21.082 | 3.38 | −0.726 | 0.11 | 15.766 | 97.80 | 51.96 | −49.83 | −185.09 | yes |
| 9.5 | 21.575 | 5.87 | −0.877 | 0.06i | 15.658 | 97.14 | 50.42 | −52.55 | −189.04 | no |

Modes that are imaginary or under 0.1 THz are left out of the sums, and take their entropy with them. So the fit uses the longest run of volumes round the static one in which a real lowest mode keeps a third of its frequency, the share that is left out changes by under 0.05%, the cell relaxed, and the results lie on smooth curves.

The static energy is fitted by a third-order Birch–Murnaghan curve, which gives the calculated pressures within 0.01 GPa, and the phonons' free energy by a parabola, which misses it at 300 K by at most 0.108 meV per atom. Their sum F is least at the equilibrium volume. There B = V·∂²F/∂V², α = (∂s/∂V)/B with s the entropy, and Cp = Cv + T·V·B·α².

| T (K) | Volume (Å³/atom) | B (GPa) | α volume (10⁻⁶/K) | The same to first order | Cp (J/(K mol of atoms)) |
| --- | --- | --- | --- | --- | --- |
| 0 | 20.2716 | 12.1 | 0.0 | 0.0 | 0.000 |
| 50 | 20.3132 | 11.8 | 78.1 | 55.5 | 6.609 |
| 75 | 20.3576 | 11.5 | 96.4 | 69.1 | 8.476 |
| 100 | 20.4103 | 11.2 | 110.3 | 78.6 | 9.828 |
| 125 | 20.4702 | 10.9 | 122.7 | 86.2 | 10.984 |
| 150 | 20.5358 | 10.6 | 134.4 | 92.4 | 12.065 |
| 200 | 20.6865 | 10.0 | 157.4 | 102.5 | 14.128 |
| 250 | 20.8621 | 9.3 | 181.2 | 110.2 | 16.074 |
| 300 | 21.0656 | 8.6 | 207.6 | 116.1 | 17.908 |

By 350 K the least free energy has left the volumes in the fit, and no value is given.

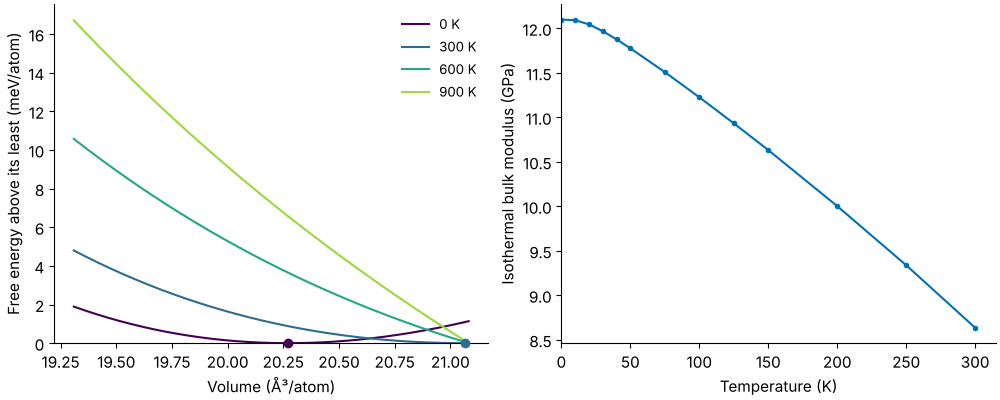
The fitted quasi-harmonic free energy of S12 against volume, each curve measured from its own lowest value, with a dot on each minimum that lies inside the range (left). The bulk modulus is the curvature at the minimum (right).

#### Error bars

The first-order calculation was repeated with a supercell of 225 atoms, a mesh of 8×6×2 and strains of ±1.0%. Its lowest mode is 0.19 THz. At 300 K the two runs give the following.

| Run | α along a (10⁻⁶/K) | along b | along c | α volume | γ = αBV/Cv | Static B (GPa) | Cp (J/(K mol of atoms)) | Entropy (J/(K mol of atoms)) |
| --- | --- | --- | --- | --- | --- | --- | --- | --- |
| Main | 25.34 | 29.25 | 50.96 | 116.09 | 1.06 | 12.43 | 16.96 | 24.34 |
| Repeated | 41.79 | 39.95 | 38.86 | 119.89 | 1.11 | 12.60 | 16.96 | 24.34 |

The potential was tested against r²SCAN+rVV10 in a cell of 45 atoms of S12, at rest and with every atom moved at random by about 0.06 Å along each axis, one way and then the opposite way. The part of the forces that changes sign is harmonic, and the part that keeps its sign is anharmonic.

| Part | DFT's rms force (eV/Å) | The potential's over DFT's, by least squares | Rms miss |
| --- | --- | --- | --- |
| Harmonic | 0.6218 | 1.00 | 3% |
| Anharmonic | 0.1832 | 1.00 | 8% |

Scaling each set of constants to match DFT gives a further row. The expansion goes as the cubic constants over the square of the harmonic ones, γ as their plain ratio, B as the harmonic ones, and the entropy as −1.5R times their logarithm.

| Value | Source | Arithmetic | Change |
| --- | --- | --- | --- |
| Volume expansion, first order (10⁻⁶/K) | supercell, mesh and strain | 119.89 − 116.09 | 3.80 |
| Volume expansion, first order (10⁻⁶/K) | the two theories | 207.60 − 116.09 | 91.51 |
| Volume expansion, first order (10⁻⁶/K) | the potential against DFT | 116.09 × (1.00²/1.00 − 1) | 0.00 |
| Volume expansion, quasi-harmonic over volume (10⁻⁶/K) | the two theories | 116.09 − 207.60 | −91.51 |
| Volume expansion, quasi-harmonic over volume (10⁻⁶/K) | the potential against DFT | 207.60 × (1.00²/1.00 − 1) | 0.00 |
| Grüneisen parameter, αBV/Cv | supercell, mesh and strain | 1.11 − 1.06 | 0.05 |
| Grüneisen parameter, αBV/Cv | the two theories | 91.51 × 0.0091, which is BV/Cv in 10⁶ K | 0.83 |
| Grüneisen parameter, αBV/Cv | the potential against DFT | 1.06 × (1.00/1.00 − 1) | 0.00 |
| Cp (J/(K mol of atoms)) | supercell, mesh and strain | 16.96 − 16.96 | 0.00 |
| Cp (J/(K mol of atoms)) | the expansion's bar | 2 × 91.59/116.09 × 0.75, which is Cp − Cv | 1.18 |
| Vibrational entropy (J/(K mol of atoms)) | supercell, mesh and strain | 24.34 − 24.34 | 0.00 |
| Vibrational entropy (J/(K mol of atoms)) | the potential against DFT | 1.5R × ln 1.00 | 0.00 |
| Static bulk modulus (GPa) | supercell, mesh and strain | 12.60 − 12.43 | 0.17 |
| Static bulk modulus (GPa) | the potential against DFT | 12.43 × (1/1.00 − 1) | 0.00 |
| Bulk modulus, quasi-harmonic over volume (GPa) | the potential against DFT | 8.63 × (1/1.00 − 1) | 0.00 |

A value's bar is the root of the sum of the squares of its changes, and at least one in the last place that is printed.

### The polymorph's values

| At 300 K | Value | Error bar | The bar covers |
| --- | --- | --- | --- |
| Volume expansion, first order (10⁻⁶/K) | 116.1 | ±91.6 | supercell, mesh and strain; the two theories; the potential against DFT |
| Volume expansion, quasi-harmonic over volume (10⁻⁶/K) | 207.6 | ±91.5 | the two theories; the potential against DFT |
| Grüneisen parameter, αBV/Cv | 1.06 | ±0.83 | supercell, mesh and strain; the two theories; the potential against DFT |
| Cp (J/(K mol of atoms)) | 16.96 | ±1.18 | supercell, mesh and strain; the expansion's bar |
| Vibrational entropy (J/(K mol of atoms)) | 24.34 | ±0.01 | supercell, mesh and strain; the potential against DFT |
| Static bulk modulus (GPa) | 12.4 | ±0.2 | supercell, mesh and strain; the potential against DFT |
| Bulk modulus, quasi-harmonic over volume (GPa) | 8.6 | ±0.1 | the potential against DFT |
| Cp (J/(g K)) | 0.519 | ±0.036 | supercell, mesh and strain; the expansion's bar |
| Debye temperature of the hot limit, from the mean square frequency (K) | 1544 | not calculated | nothing |

The linear expansion of S12 at 300 K, to first order and in 10⁻⁶/K, is:

| Run | Along a | Along b | Along c | Least principal value | Middle | Greatest |
| --- | --- | --- | --- | --- | --- | --- |
| Main | 25.3 | 29.2 | 51.0 | 4.7 | 29.8 | 81.6 |
| Repeated with other settings | 41.8 | 39.9 | 38.9 | 23.0 | 26.5 | 70.5 |

As a test, six supercells were drawn from the harmonic phonons' own distribution of displacements, with zero-point motion. This is the rms force that the harmonic constants miss in them, as a share of the whole, at the first of 100, 300 and 600 K where it passes 40%. A large share need not shift an element's mean frequency much.

| T (K) | All atoms of S12 | H | Ca | Rb | Sn |
| --- | --- | --- | --- | --- | --- |
| 100 | 65% | 69% | 42% | 47% | 42% |

No bar covers anharmonicity beyond the quasi-harmonic level or the functional's error. The test against DFT enters only as overall ratios of the forces in a fixed cell, and strains nothing, so the potential's error can be far over these bars, most of all in the bulk modulus. For these phonons DFT's structure of S12 was relaxed afresh in the learned potential, which changed it by −0.9% in volume and up to 0.92 Å in an atom's place. The phonons are those of the result, which can differ from the search's structure too. In S12 65% of the rms force at 100 K isn't harmonic, so its values at that temperature and above are rough. No separate long-range electric term is added to the phonons, so the splitting of longitudinal from transverse optical modes is missing at Γ and rough near it. Values above room temperature assume that the phase survives.

## Inelastic neutron scattering of polymorph S12

The phonons here are calculated in the learned interatomic potential that was used for the structure search.

A neutron that creates a phonon loses that phonon's energy, so the scattering at each momentum transfer Q maps the spectrum. For one mode of angular frequency ω and eigenvector e, the strength is |Σ b·exp(−Q·U·Q/2)·(Q·e)/√m|²·(n + 1)·ħ/(2ω). Σ runs over the primitive cell's N atoms, b is the natural element's coherent scattering length in pymatgen's table, U the atom's mean square displacement, m its mass and n the mode's occupation. The dynamical matrix is taken at Q with the atoms' positions in its phases, so e already holds the phase factor through which the atoms interfere. S(Q, E) is the sum of the strengths in an energy bin, averaged over the directions of Q, and divided by N and by the bin's width. Modes under 0.1 THz are left out.

### Polymorph S12

The phonons are the learned potential's, from a supercell of 360 atoms. In each of 40 shells of Q, 0.25 1/Å thick, 100 vectors were drawn at random. The table gives S(Q, E) in thousandths of fm² per meV and atom, averaged over ranges of Q in 1/Å. Empty rows are skipped. Below the optical modes the scattering comes from few of the vectors, and is the least sure. Warming fills the low modes, but its thermal factor also weakens every one-phonon line, so the warm spectrum can lie under the cold one at high energies.

| Energy (meV) | 20 K, Q 0 to 2 | 20 K, Q 2 to 4 | 20 K, Q 4 to 6 | 20 K, Q 6 to 8 | 20 K, Q 8 to 10 | 300 K, Q 2 to 10 |
| --- | --- | --- | --- | --- | --- | --- |
| 0.0 to 2.6 | 6.3 | 37.3 | 94.3 | 162.9 | 205.0 | 272.0 |
| 2.6 to 5.2 | 13.5 | 79.8 | 171.7 | 266.3 | 363.9 | 289.5 |
| 5.2 to 7.8 | 11.7 | 67.8 | 148.0 | 241.8 | 334.0 | 200.6 |
| 7.8 to 10.4 | 7.4 | 45.1 | 101.9 | 170.1 | 239.8 | 113.4 |
| 10.4 to 13.0 | 3.2 | 21.7 | 46.4 | 75.6 | 102.2 | 49.2 |
| 13.0 to 15.6 | 8.8 | 38.0 | 36.7 | 36.5 | 37.4 | 26.8 |
| 15.6 to 18.1 | 8.4 | 36.8 | 34.7 | 35.7 | 39.7 | 23.4 |
| 18.1 to 20.7 | 1.8 | 8.2 | 19.0 | 26.7 | 33.4 | 16.2 |
| 20.7 to 23.3 | 0.9 | 4.1 | 10.7 | 15.9 | 19.3 | 9.5 |
| 23.3 to 25.9 | 8.5 | 21.7 | 22.2 | 16.0 | 14.4 | 8.5 |
| 25.9 to 28.5 | 7.4 | 34.3 | 36.9 | 25.7 | 17.6 | 13.6 |
| 28.5 to 31.1 | 7.4 | 33.5 | 36.8 | 30.5 | 23.0 | 12.8 |
| 31.1 to 33.7 | 1.7 | 9.8 | 13.7 | 14.9 | 12.5 | 6.0 |
| 36.3 to 38.9 | 3.9 | 10.5 | 5.3 | 8.4 | 6.3 | 2.1 |
| 38.9 to 41.5 | 0.9 | 10.7 | 15.7 | 15.6 | 9.4 | 5.4 |
| 41.5 to 44.1 | 1.4 | 12.4 | 19.9 | 19.5 | 11.2 | 8.0 |
| 44.1 to 46.7 | 0.9 | 7.5 | 13.2 | 11.2 | 7.7 | 5.4 |
| 46.7 to 49.3 | 2.3 | 16.3 | 27.0 | 22.9 | 15.0 | 9.1 |
| 49.3 to 51.8 | 4.9 | 33.0 | 55.0 | 46.5 | 30.5 | 17.7 |
| 51.8 to 54.4 | 2.1 | 13.2 | 20.8 | 18.4 | 12.0 | 7.5 |
| 54.4 to 57.0 | 1.2 | 7.3 | 13.9 | 12.7 | 8.7 | 5.6 |
| 57.0 to 59.6 | 1.8 | 12.7 | 22.7 | 20.4 | 11.9 | 8.4 |
| 59.6 to 62.2 | 5.1 | 21.9 | 37.7 | 34.4 | 22.2 | 11.6 |
| 62.2 to 64.8 | 2.1 | 14.8 | 25.6 | 24.4 | 14.7 | 9.2 |
| 64.8 to 67.4 | 1.7 | 12.9 | 22.1 | 20.5 | 14.4 | 8.9 |
| 67.4 to 70.0 | 0.7 | 5.9 | 11.0 | 10.4 | 6.8 | 4.5 |
| 70.0 to 72.6 | 4.8 | 30.5 | 50.0 | 48.4 | 30.3 | 16.5 |
| 72.6 to 75.2 | 2.7 | 17.7 | 31.0 | 29.5 | 19.0 | 10.5 |
| 75.2 to 77.8 | 1.4 | 9.8 | 18.0 | 17.8 | 11.4 | 6.7 |
| 77.8 to 80.4 | 1.6 | 9.3 | 16.3 | 16.0 | 11.4 | 6.7 |
| 80.4 to 82.9 | 0.9 | 7.4 | 13.1 | 13.4 | 10.1 | 5.9 |
| 82.9 to 85.5 | 0.8 | 6.7 | 12.8 | 13.2 | 10.6 | 5.7 |
| 85.5 to 88.1 | 1.2 | 6.9 | 12.8 | 13.8 | 10.0 | 5.8 |
| 88.1 to 90.7 | 1.3 | 9.7 | 15.9 | 15.7 | 13.0 | 7.1 |
| 90.7 to 93.3 | 1.4 | 8.2 | 14.3 | 15.6 | 11.0 | 6.3 |
| 93.3 to 95.9 | 4.0 | 18.2 | 31.1 | 30.2 | 20.1 | 10.0 |
| 95.9 to 98.5 | 2.9 | 15.6 | 26.4 | 27.8 | 19.9 | 10.2 |
| 98.5 to 101.1 | 2.5 | 12.3 | 22.1 | 24.3 | 16.1 | 9.1 |
| 101.1 to 103.7 | 1.7 | 9.3 | 17.0 | 18.5 | 14.5 | 7.8 |
| 103.7 to 106.3 | 1.5 | 8.9 | 15.4 | 17.8 | 13.5 | 7.4 |
| 106.3 to 108.9 | 1.5 | 8.2 | 14.5 | 16.2 | 12.8 | 6.9 |
| 108.9 to 111.5 | 0.9 | 4.8 | 9.0 | 9.7 | 7.6 | 4.2 |
| 111.5 to 114.1 | 1.7 | 8.6 | 14.8 | 18.0 | 14.0 | 7.5 |
| 114.1 to 116.6 | 1.6 | 8.2 | 16.6 | 18.0 | 14.2 | 7.7 |
| 116.6 to 119.2 | 1.4 | 6.4 | 12.5 | 13.1 | 10.8 | 5.7 |
| 119.2 to 121.8 | 1.4 | 8.0 | 14.1 | 16.4 | 13.0 | 6.8 |
| 121.8 to 124.4 | 1.0 | 4.8 | 9.0 | 10.6 | 8.5 | 4.3 |
| 124.4 to 127.0 | 1.0 | 4.6 | 7.9 | 8.0 | 6.8 | 3.6 |
| 127.0 to 129.6 | 0.6 | 2.2 | 4.2 | 4.8 | 4.3 | 1.9 |
| 132.2 to 134.8 | 1.8 | 7.2 | 13.6 | 14.9 | 13.5 | 6.6 |
| 134.8 to 137.4 | 0.5 | 2.1 | 3.9 | 4.8 | 3.6 | 2.0 |
| 140.0 to 142.6 | 0.8 | 3.8 | 7.5 | 8.9 | 7.2 | 3.6 |
| 142.6 to 145.2 | 0.8 | 2.9 | 5.9 | 7.2 | 6.8 | 2.9 |
| 145.2 to 147.8 | 0.6 | 2.6 | 5.0 | 6.3 | 5.3 | 2.5 |
| 147.8 to 150.3 | 0.9 | 3.1 | 6.6 | 8.3 | 7.7 | 3.4 |
| 150.3 to 152.9 | 0.9 | 4.1 | 7.6 | 9.0 | 7.3 | 3.8 |
| 160.7 to 163.3 | 0.9 | 3.9 | 7.4 | 8.7 | 8.8 | 4.0 |
| 178.9 to 181.5 | 0.3 | 1.9 | 3.2 | 3.9 | 3.5 | 1.0 |
| 181.5 to 184.0 | 0.3 | 1.5 | 3.0 | 3.5 | 3.1 | 0.9 |
| 186.6 to 189.2 | 0.4 | 3.0 | 5.5 | 6.1 | 4.8 | 1.2 |
| 189.2 to 191.8 | 0.6 | 3.0 | 5.3 | 6.3 | 4.7 | 1.2 |
| 191.8 to 194.4 | 0.1 | 0.7 | 1.5 | 1.6 | 0.9 | 0.3 |
| 194.4 to 197.0 | 0.9 | 5.2 | 10.4 | 12.4 | 10.1 | 3.2 |
| 197.0 to 199.6 | 0.7 | 4.3 | 8.0 | 9.0 | 7.4 | 2.0 |
| 199.6 to 202.2 | 0.7 | 3.3 | 6.1 | 6.9 | 6.0 | 1.5 |
| 202.2 to 204.8 | 0.2 | 1.4 | 2.3 | 2.5 | 2.4 | 0.6 |
| 523.6 to 526.2 | 0.1 | 1.1 | 2.0 | 0.9 | 0.2 | 0.3 |
| 526.2 to 528.8 | 0.1 | 1.0 | 1.9 | 0.8 | 0.1 | 0.2 |

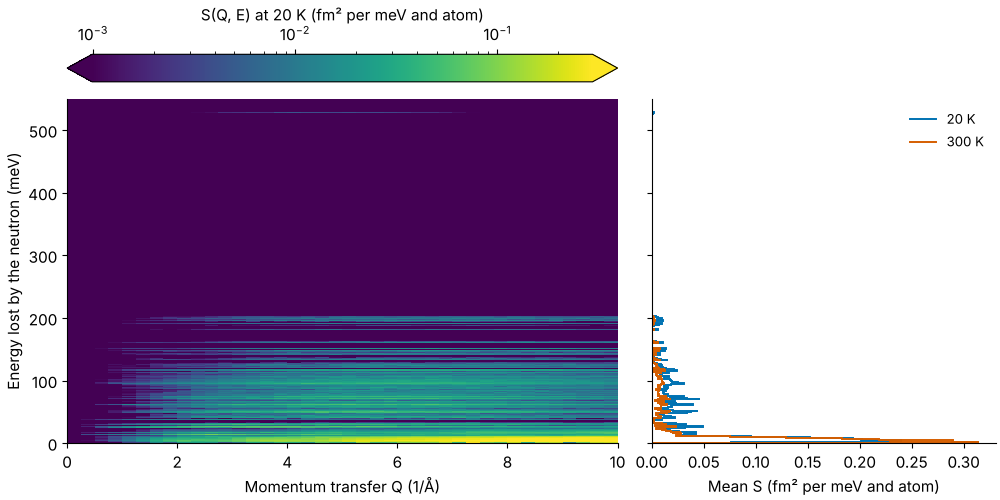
The coherent one-phonon scattering by a powder of S12 at 20 K (left, on a logarithmic scale), and its mean over Q from 2 to 10 1/Å at two temperatures (right). The speckle comes from sampling 100 vectors in each shell of Q.

These are the peaks of the mean spectrum at 20 K. A peak is a bin, 1.30 meV wide, that stands over three combined standard errors above the dip between it and any higher one. The search starts after the first bin that lies wholly above 0.1 THz, and at most the ten highest are listed.

| Energy (meV) | THz | S (fm² per meV and atom) | Standard error of S over ten batches of directions |
| --- | --- | --- | --- |
| 4.5 | 1.10 | 0.2401 | ±0.0024 |
| 13.6 | 3.29 | 0.0428 | ±0.0009 |
| 17.5 | 4.23 | 0.0422 | ±0.0003 |
| 26.6 | 6.42 | 0.0493 | ±0.0008 |
| 29.2 | 7.05 | 0.0325 | ±0.0005 |
| 51.2 | 12.38 | 0.0447 | ±0.0007 |
| 61.6 | 14.89 | 0.0396 | ±0.0009 |
| 70.6 | 17.08 | 0.0461 | ±0.0010 |
| 74.5 | 18.02 | 0.0309 | ±0.0006 |
| 95.3 | 23.03 | 0.0314 | ±0.0004 |

### Limits

As a test, six supercells were drawn from the harmonic phonons' own distribution of displacements, with zero-point motion. This is the rms force that the harmonic constants miss in them, as a share of the whole, at the first of 100, 300 and 600 K where it passes 40%. A large share need not shift an element's mean frequency much.

| T (K) | All atoms of S12 | H | Ca | Rb | Sn |
| --- | --- | --- | --- | --- | --- |
| 100 | 65% | 69% | 42% | 47% | 42% |

The bars cover the sampling alone. Incoherent scattering, absorption, scattering by several phonons and the modes' widths are left out, as is which Q and E an instrument can reach. For these phonons DFT's structure of S12 was relaxed afresh in the learned potential, which changed it by −0.9% in volume and up to 0.92 Å in an atom's place. The phonons are those of the result, which can differ from the search's structure too. In S12 65% of the rms force at 100 K isn't harmonic, so its values at that temperature and above are rough. No separate long-range electric term is added to the phonons, so the splitting of longitudinal from transverse optical modes is missing at Γ and rough near it. Ordinary hydrogen scatters mostly incoherently, so a measured spectrum would follow its own motion instead.

## Powder patterns and thermal motion of polymorph S12

DFT here is VASP in r²SCAN+rVV10.

The phonons here are calculated in the learned interatomic potential that was used for the structure search.

A powder pattern is how a laboratory would recognise the phase. The lines' places follow from the cell by Bragg's law, λ = 2d sin θ, and their strengths from the structure factor F = Σ f·exp(−2π² g·U·g)·exp(2πi g·r), summed over the atoms. Here g is the reciprocal vector of length 1/d, r an atom's place, U its tensor of mean square displacements, and f its scattering strength. For X-rays f starts at the atomic number and falls with sin θ/λ, and for neutrons it's a fixed length, which doesn't grow with the atomic number. Both come from standard tables for neutral, natural atoms. The wavelength is set to λ = 1.5406 Å (copper Kα₁) throughout.

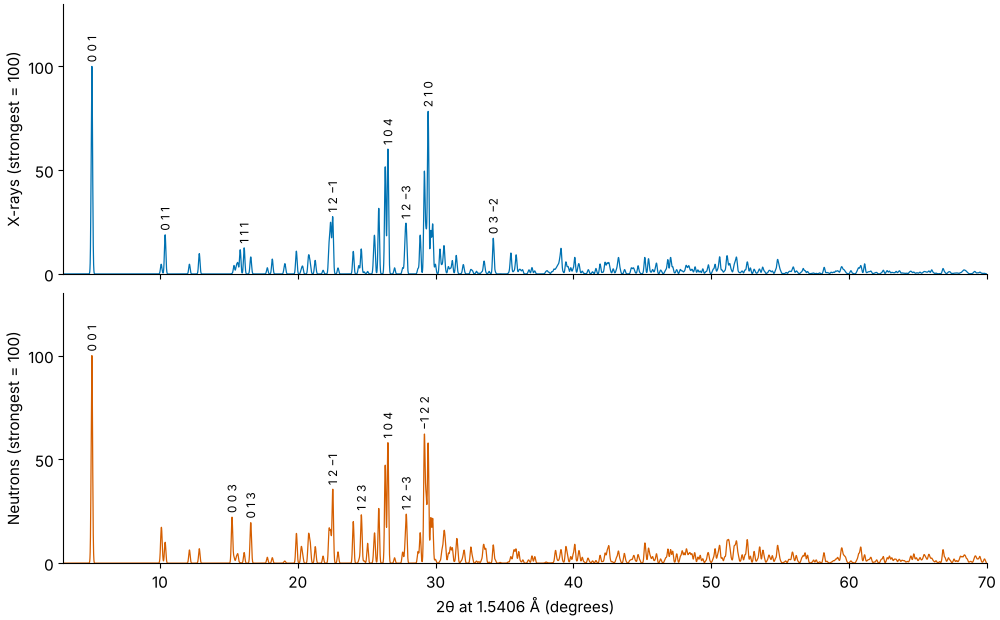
The calculated powder pattern of S12, for X-rays (top) and neutrons (bottom). Lines are given a full width of 0.12°, and some strong peaks are labelled, in the conventional cell of S12, by the reflection that adds the most at their top.

### Polymorph S12

DFT's static cell, in P1, has a = 5.969, b = 9.226 and c = 17.440 Å, with α = 78.5°, β = 89.9° and γ = 72.2°. The thermal strain comes from the learned potential's phonons in twelve strained cells. To first order it is the elastic compliance times Σ E·γ/V, where E is a mode's energy with its zero-point part, γ its Grüneisen tensor and V the volume. At 300 K that gives 1.54%, 1.56% and 1.91% along a, b and c. The cell then has a = 6.060, b = 9.370 and c = 17.774 Å, with α = 79.7°, β = 91.0° and γ = 72.3°, which is 5.5% larger in volume. The fractional coordinates are left as DFT's.

#### Thermal motion

An atom of mass m has U = Σ E·e·e*/(m·ω²), averaged over the mesh's wave vectors and summed over the branches, where E is a mode's energy with its zero-point part and e the atom's part of its eigenvector. These come from the learned potential's harmonic phonons, on a mesh of 12×8×4. A finite mesh misses a little of the longest waves' motion. At 300 K the distinct sites have the following, in Å², with B = 8π²U for the mean.

| Element and Wyckoff letter | x | y | z | Least U | Middle | Greatest | Mean U | B |
| --- | --- | --- | --- | --- | --- | --- | --- | --- |
| H a | 0.0025 | 0.2057 | 0.6270 | 0.0822 | 0.1287 | 0.1717 | 0.1275 | 10.07 |
| H a | 0.0930 | 0.3101 | 0.9181 | 0.0369 | 0.0660 | 0.0901 | 0.0643 | 5.08 |
| H a | 0.5371 | 0.9857 | 0.5256 | 0.0371 | 0.0472 | 0.0560 | 0.0468 | 3.69 |
| H a | 0.7798 | 0.9335 | 0.0390 | 0.0482 | 0.0840 | 0.1548 | 0.0957 | 7.55 |
| H a | 0.3399 | 0.8476 | 0.6994 | 0.0425 | 0.0790 | 0.1842 | 0.1019 | 8.05 |
| H a | 0.5220 | 0.0355 | 0.7283 | 0.0599 | 0.3258 | 0.5021 | 0.2959 | 23.36 |
| H a | 0.0510 | 0.4307 | 0.7379 | 0.0406 | 0.0731 | 0.1036 | 0.0724 | 5.72 |
| H a | 0.3351 | 0.3094 | 0.0399 | 0.0385 | 0.0541 | 0.0670 | 0.0532 | 4.20 |
| H a | 0.7382 | 0.5607 | 0.0273 | 0.0444 | 0.0511 | 0.0772 | 0.0576 | 4.55 |
| H a | 0.3080 | 0.1336 | 0.3232 | 0.0242 | 0.0368 | 0.0688 | 0.0433 | 3.42 |
| H a | 0.0961 | 0.3339 | 0.1973 | 0.0317 | 0.0403 | 0.0411 | 0.0377 | 2.98 |
| H a | 0.3600 | 0.9219 | 0.0466 | 0.0455 | 0.0715 | 0.1191 | 0.0787 | 6.21 |
| H a | 0.6203 | 0.2350 | 0.3777 | 0.0303 | 0.0434 | 0.0590 | 0.0442 | 3.49 |
| H a | 0.0933 | 0.1344 | 0.6504 | 0.0881 | 0.1157 | 0.2416 | 0.1485 | 11.72 |
| H a | 0.9534 | 0.4265 | 0.3321 | 0.0272 | 0.0370 | 0.0750 | 0.0464 | 3.66 |
| H a | 0.6154 | 0.3222 | 0.2075 | 0.0282 | 0.0409 | 0.0505 | 0.0399 | 3.15 |
| H a | 0.2041 | 0.6480 | 0.2194 | 0.0316 | 0.0454 | 0.0650 | 0.0473 | 3.74 |
| H a | 0.8009 | 0.4057 | 0.5227 | 0.0367 | 0.0519 | 0.0734 | 0.0540 | 4.27 |
| H a | 0.4845 | 0.1210 | 0.7287 | 0.0619 | 0.1579 | 0.3926 | 0.2041 | 16.12 |
| H a | 0.3653 | 0.5378 | 0.3694 | 0.0273 | 0.0334 | 0.0837 | 0.0481 | 3.80 |
| H a | 0.7017 | 0.7917 | 0.3073 | 0.0354 | 0.0393 | 0.0491 | 0.0413 | 3.26 |
| H a | 0.2316 | 0.5558 | 0.6173 | 0.0375 | 0.0722 | 0.0892 | 0.0663 | 5.24 |
| H a | 0.0231 | 0.0017 | 0.2258 | 0.0325 | 0.0434 | 0.0627 | 0.0462 | 3.65 |
| H a | 0.4037 | 0.7759 | 0.4254 | 0.0292 | 0.0325 | 0.0615 | 0.0411 | 3.24 |
| H a | 0.9008 | 0.7186 | 0.4451 | 0.0348 | 0.0386 | 0.0510 | 0.0415 | 3.27 |
| H a | 0.9453 | 0.9815 | 0.3776 | 0.0276 | 0.0326 | 0.0528 | 0.0377 | 2.97 |
| H a | 0.9075 | 0.8539 | 0.6892 | 0.0426 | 0.0909 | 0.1125 | 0.0820 | 6.48 |
| Ca a | 0.5937 | 0.9617 | 0.4021 | 0.0145 | 0.0201 | 0.0233 | 0.0193 | 1.53 |
| Ca a | 0.9260 | 0.1998 | 0.2946 | 0.0139 | 0.0157 | 0.0264 | 0.0187 | 1.47 |
| Ca a | 0.3201 | 0.3894 | 0.2857 | 0.0137 | 0.0155 | 0.0257 | 0.0183 | 1.44 |
| Ca a | 0.1126 | 0.7784 | 0.3268 | 0.0135 | 0.0236 | 0.0268 | 0.0213 | 1.68 |
| Ca a | 0.7059 | 0.5643 | 0.4062 | 0.0160 | 0.0236 | 0.0272 | 0.0223 | 1.76 |
| Rb a | 0.3567 | 0.3208 | 0.5214 | 0.0324 | 0.0372 | 0.0653 | 0.0450 | 3.55 |
| Rb a | 0.2015 | 0.6435 | 0.0377 | 0.0332 | 0.0344 | 0.1257 | 0.0645 | 5.09 |
| Rb a | 0.8960 | 0.2400 | 0.0719 | 0.0282 | 0.0297 | 0.0407 | 0.0329 | 2.60 |
| Rb a | 0.4797 | 0.0574 | 0.1761 | 0.0245 | 0.0276 | 0.0343 | 0.0288 | 2.27 |
| Rb a | 0.7175 | 0.6265 | 0.1742 | 0.0264 | 0.0309 | 0.0410 | 0.0328 | 2.59 |
| Rb a | 0.7196 | 0.6060 | 0.8663 | 0.0356 | 0.0377 | 0.0455 | 0.0396 | 3.13 |
| Rb a | 0.9183 | 0.1586 | 0.8141 | 0.0308 | 0.0509 | 0.0644 | 0.0487 | 3.84 |
| Rb a | 0.0789 | 0.9270 | 0.5361 | 0.0273 | 0.0363 | 0.1040 | 0.0559 | 4.41 |
| Rb a | 0.7145 | 0.6544 | 0.6087 | 0.0308 | 0.0363 | 0.0392 | 0.0354 | 2.80 |
| Sn a | 0.3945 | 0.2966 | 0.9391 | 0.0253 | 0.0310 | 0.0328 | 0.0297 | 2.35 |
| Sn a | 0.5475 | 0.9524 | 0.9666 | 0.0264 | 0.0376 | 0.0628 | 0.0423 | 3.34 |
| Sn a | 0.3250 | 0.4726 | 0.7216 | 0.0266 | 0.0330 | 0.0407 | 0.0335 | 2.64 |
| Sn a | 0.1448 | 0.7754 | 0.7640 | 0.0269 | 0.0404 | 0.0546 | 0.0406 | 3.21 |

| T (K) | Mean U of H | Mean U of Ca | Mean U of Rb | Mean U of Sn |
| --- | --- | --- | --- | --- |
| 0 | 0.0325 | 0.0032 | 0.0038 | 0.0029 |
| 100 | 0.0419 | 0.0075 | 0.0146 | 0.0125 |
| 200 | 0.0580 | 0.0136 | 0.0285 | 0.0244 |
| 300 | 0.0764 | 0.0200 | 0.0426 | 0.0365 |
| 400 | 0.0961 | 0.0264 | 0.0567 | 0.0486 |
| 600 | 0.1372 | 0.0394 | 0.0850 | 0.0729 |
| 900 | 0.2008 | 0.0590 | 0.1274 | 0.1093 |

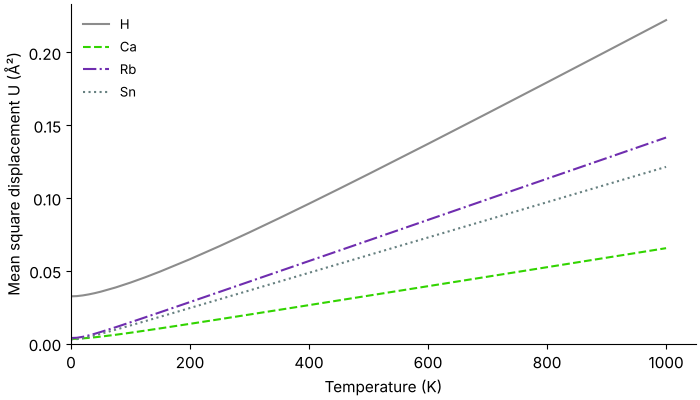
The harmonic mean square displacement along one direction in S12, averaged over directions and over each element's atoms. What remains at 0 K is zero-point motion.

#### The strongest X-ray line, worked through

For 0 0 1, d = 17.4369 Å, so 2θ = 5.06° and sin θ/λ = 0.0287 per Å. Each element's sum is over its atoms in the calculated cell of 45, and holds their phases and thermal factors.

| Element | f (electrons) | Sum, real part | Imaginary part |
| --- | --- | --- | --- |
| H | 0.99 | −4.569 | 2.642 |
| Ca | 19.67 | −2.607 | 3.948 |
| Rb | 36.62 | 1.090 | −0.200 |
| Sn | 49.63 | 1.812 | −2.556 |

Adding f times each sum gives |F| = 91.6 electrons. The line's strength is |F|² times the number of equivalent reflections, 2, times the Lorentz and polarisation factor (1 + cos²2θ)/(sin²θ·cos θ) = 1021.8. Neutrons have the same form without the factor 1 + cos²2θ.

#### Lines

From 2θ = 3.1° to 70°, 334 distinct reflections reach 1% of the strongest for X-rays or for neutrons. These are the 150 strongest. Reflections that overlap are listed apart.

| h k l | d (Å) | 2θ (°) | Equivalents | X-ray F (electrons) | X-ray strength (strongest = 100) | Neutron F (fm) | Neutron strength (strongest = 100) |
| --- | --- | --- | --- | --- | --- | --- | --- |
| 0 0 1 | 17.4369 | 5.06 | 2 | 91.6 | 100.0 | 25.4 | 100.0 |
| 0 1 0 | 8.7600 | 10.09 | 2 | 37.6 | 4.2 | 17.1 | 11.5 |
| 0 0 2 | 8.7185 | 10.14 | 2 | 15.3 | 0.7 | 14.1 | 7.8 |
| 0 1 1 | 8.5155 | 10.38 | 2 | 81.8 | 18.9 | 16.4 | 10.1 |
| 0 1 −1 | 7.2836 | 12.14 | 2 | 47.8 | 4.7 | 15.3 | 6.4 |
| 0 1 2 | 6.8798 | 12.86 | 2 | 73.2 | 9.8 | 16.9 | 7.0 |
| 0 0 3 | 5.8123 | 15.23 | 2 | 12.4 | 0.2 | 35.6 | 22.1 |
| 1 0 0 | 5.7579 | 15.38 | 2 | 56.6 | 4.1 | 12.7 | 2.8 |
| 1 1 0 | 5.6944 | 15.55 | 2 | 54.6 | 3.7 | 12.8 | 2.7 |
| 0 1 −2 | 5.6571 | 15.65 | 2 | 63.3 | 4.9 | 15.9 | 4.2 |
| 1 0 −1 | 5.5951 | 15.83 | 2 | 98.7 | 11.7 | 3.9 | 0.2 |
| 1 1 1 | 5.4959 | 16.11 | 2 | 104.4 | 12.6 | 18.1 | 5.1 |
| 0 1 3 | 5.3420 | 16.58 | 2 | 41.3 | 1.9 | 26.3 | 10.2 |
| 1 1 −1 | 5.3338 | 16.61 | 2 | 68.2 | 5.0 | 24.3 | 8.7 |
| 1 0 −2 | 4.9812 | 17.79 | 2 | 56.3 | 3.0 | 14.8 | 2.8 |
| 1 1 2 | 4.8823 | 18.16 | 2 | 89.0 | 7.2 | 14.6 | 2.6 |
| 1 0 2 | 4.6457 | 19.09 | 2 | 66.1 | 3.6 | 7.4 | 0.6 |
| 0 1 −3 | 4.4623 | 19.88 | 2 | 63.5 | 3.0 | 8.8 | 0.8 |
| 0 2 1 | 4.4564 | 19.91 | 2 | 105.0 | 8.2 | 36.4 | 13.6 |
| 0 2 0 | 4.3800 | 20.26 | 2 | 53.7 | 2.1 | 27.3 | 7.4 |
| 0 0 4 | 4.3592 | 20.36 | 2 | 69.4 | 3.4 | 19.2 | 3.7 |
| −1 1 1 | 4.2718 | 20.78 | 2 | 101.3 | 7.0 | 35.2 | 11.7 |
| 0 2 2 | 4.2578 | 20.85 | 2 | 72.9 | 3.6 | 16.5 | 2.6 |
| 1 0 −3 | 4.2547 | 20.86 | 2 | 31.2 | 0.7 | 19.3 | 3.5 |
| 0 1 4 | 4.2434 | 20.92 | 2 | 43.3 | 1.3 | 18.0 | 3.0 |
| 1 −1 0 | 4.2429 | 20.92 | 2 | 56.1 | 2.1 | 19.6 | 3.6 |
| 1 2 1 | 4.1770 | 21.25 | 2 | 75.2 | 3.7 | 22.1 | 4.4 |
| 1 2 0 | 4.1674 | 21.30 | 2 | 47.3 | 1.5 | 19.3 | 3.3 |
| 0 2 −1 | 4.0665 | 21.84 | 2 | 50.4 | 1.6 | 19.8 | 3.4 |
| 1 −1 1 | 3.9880 | 22.27 | 2 | 149.9 | 13.3 | 43.2 | 15.5 |
| 1 1 −3 | 3.9682 | 22.39 | 2 | 198.6 | 23.1 | 41.0 | 13.8 |
| 1 0 3 | 3.9440 | 22.53 | 2 | 154.3 | 13.8 | 34.3 | 9.5 |
| 1 2 −1 | 3.9400 | 22.55 | 2 | 157.3 | 14.3 | 57.5 | 26.7 |
| 0 2 3 | 3.8765 | 22.92 | 2 | 71.8 | 2.9 | 26.3 | 5.4 |
| −1 1 3 | 3.7002 | 24.03 | 2 | 146.6 | 10.9 | 52.9 | 20.0 |
| 0 2 −2 | 3.6418 | 24.42 | 2 | 87.2 | 3.7 | 8.8 | 0.5 |
| 1 2 3 | 3.6149 | 24.61 | 2 | 153.8 | 11.4 | 51.3 | 18.0 |
| 1 0 −4 | 3.6095 | 24.64 | 2 | 39.2 | 0.7 | 29.9 | 6.1 |
| 1 1 4 | 3.5494 | 25.07 | 2 | 50.8 | 1.2 | 38.0 | 9.5 |
| 0 0 5 | 3.4874 | 25.52 | 2 | 129.8 | 7.5 | 22.8 | 3.3 |
| 0 1 5 | 3.4793 | 25.58 | 2 | 178.9 | 14.2 | 44.9 | 12.8 |
| 0 2 4 | 3.4399 | 25.88 | 2 | 270.4 | 31.6 | 65.1 | 26.3 |
| 1 1 −4 | 3.3796 | 26.35 | 2 | 352.0 | 51.6 | 88.7 | 47.1 |
| 1 0 4 | 3.3554 | 26.54 | 2 | 383.2 | 60.2 | 99.1 | 58.0 |
| −1 1 4 | 3.2965 | 27.03 | 2 | 86.4 | 2.9 | 21.2 | 2.6 |
| 1 2 4 | 3.2276 | 27.62 | 2 | 88.2 | 2.9 | 31.0 | 5.3 |
| 1 −1 3 | 3.2065 | 27.80 | 2 | 199.9 | 14.8 | 35.2 | 6.7 |
| 1 2 −3 | 3.1971 | 27.88 | 2 | 224.7 | 18.6 | 63.3 | 21.5 |
| −1 2 1 | 3.1051 | 28.73 | 2 | 85.4 | 2.5 | 32.9 | 5.5 |
| 1 0 −5 | 3.0883 | 28.89 | 2 | 233.7 | 18.7 | 53.9 | 14.6 |
| 1 −2 0 | 3.0571 | 29.19 | 2 | 270.2 | 24.4 | 72.6 | 26.0 |
| −1 2 2 | 3.0568 | 29.19 | 2 | 267.4 | 23.9 | 82.5 | 33.6 |
| 1 3 1 | 3.0487 | 29.27 | 2 | 73.0 | 1.8 | 30.0 | 4.4 |
| 0 1 −5 | 3.0442 | 29.31 | 2 | 90.0 | 2.7 | 38.1 | 7.1 |
| 1 1 5 | 3.0435 | 29.32 | 2 | 211.5 | 14.8 | 64.1 | 20.1 |
| 2 1 0 | 3.0293 | 29.46 | 2 | 469.9 | 72.5 | 105.9 | 54.4 |
| 0 2 5 | 3.0282 | 29.47 | 2 | 131.6 | 5.7 | 24.8 | 3.0 |
| 1 3 0 | 3.0099 | 29.66 | 2 | 249.9 | 20.2 | 66.6 | 21.3 |
| 1 3 2 | 2.9965 | 29.79 | 2 | 268.7 | 23.1 | 66.3 | 20.8 |
| 2 1 1 | 2.9781 | 29.98 | 2 | 108.2 | 3.7 | 17.0 | 1.4 |
| 0 3 2 | 2.9455 | 30.32 | 2 | 196.1 | 11.9 | 13.4 | 0.8 |
| 0 1 6 | 2.9329 | 30.45 | 2 | 107.5 | 3.5 | 32.6 | 4.8 |
| 0 3 0 | 2.9200 | 30.59 | 2 | 137.2 | 5.7 | 26.7 | 3.2 |
| −1 1 5 | 2.9162 | 30.63 | 2 | 164.5 | 8.2 | 49.1 | 10.9 |
| 1 1 −5 | 2.9090 | 30.71 | 2 | 62.8 | 1.2 | 34.4 | 5.3 |
| 0 0 6 | 2.9062 | 30.74 | 2 | 24.1 | 0.2 | 25.2 | 2.8 |
| 2 0 −1 | 2.8757 | 31.07 | 2 | 82.0 | 2.0 | 35.1 | 5.4 |
| 1 2 5 | 2.8625 | 31.22 | 2 | 138.3 | 5.5 | 37.6 | 6.1 |
| 0 3 3 | 2.8385 | 31.49 | 2 | 158.3 | 7.1 | 19.9 | 1.7 |
| 1 −1 4 | 2.8361 | 31.52 | 2 | 60.6 | 1.0 | 32.2 | 4.4 |
| 2 2 1 | 2.8329 | 31.56 | 2 | 59.9 | 1.0 | 31.6 | 4.3 |
| 0 2 −4 | 2.8286 | 31.61 | 2 | 19.1 | 0.1 | 31.2 | 4.1 |
| 0 3 −1 | 2.7933 | 32.01 | 2 | 116.6 | 3.7 | 17.5 | 1.3 |
| 2 2 −1 | 2.7876 | 32.08 | 2 | 56.1 | 0.9 | 36.7 | 5.6 |
| 2 2 2 | 2.7480 | 32.56 | 2 | 87.3 | 2.0 | 43.1 | 7.5 |
| 0 3 4 | 2.6769 | 33.45 | 2 | 35.5 | 0.3 | 27.3 | 2.8 |
| 2 0 2 | 2.6741 | 33.48 | 2 | 50.0 | 0.6 | 31.8 | 3.9 |
| 0 2 6 | 2.6710 | 33.52 | 2 | 138.7 | 4.8 | 26.7 | 2.7 |
| 2 0 −3 | 2.6612 | 33.65 | 2 | 38.3 | 0.4 | 40.2 | 6.1 |
| 0 3 −2 | 2.6206 | 34.19 | 2 | 268.2 | 17.1 | 48.8 | 8.7 |
| −2 1 1 | 2.5307 | 35.44 | 2 | 117.5 | 3.0 | 20.1 | 1.4 |
| 0 1 7 | 2.5279 | 35.48 | 2 | 159.3 | 5.6 | 15.7 | 0.8 |
| 2 −1 0 | 2.5127 | 35.71 | 2 | 59.8 | 0.8 | 39.3 | 5.2 |
| 0 2 −5 | 2.5028 | 35.85 | 2 | 195.9 | 8.2 | 33.5 | 3.8 |
| 2 0 −4 | 2.4906 | 36.03 | 2 | 36.4 | 0.3 | 30.3 | 3.1 |
| 0 3 −3 | 2.4279 | 37.00 | 2 | 123.5 | 3.1 | 33.1 | 3.5 |
| 1 4 2 | 2.3238 | 38.72 | 2 | 77.1 | 1.1 | 36.7 | 3.9 |
| −1 3 3 | 2.3136 | 38.89 | 2 | 134.3 | 3.2 | 15.8 | 0.7 |
| 2 0 −5 | 2.3076 | 39.00 | 2 | 167.9 | 5.0 | 21.8 | 1.4 |
| −2 1 4 | 2.3012 | 39.11 | 2 | 221.1 | 8.7 | 33.1 | 3.1 |
| 0 1 −7 | 2.2828 | 39.44 | 2 | 154.3 | 4.1 | 44.5 | 5.6 |
| 1 4 3 | 2.2762 | 39.56 | 2 | 92.2 | 1.5 | 34.4 | 3.3 |
| 2 2 5 | 2.2624 | 39.81 | 2 | 132.5 | 3.0 | 33.7 | 3.2 |
| 1 −3 1 | 2.2536 | 39.97 | 2 | 108.7 | 2.0 | 33.7 | 3.1 |
| 2 3 4 | 2.2466 | 40.10 | 2 | 211.5 | 7.5 | 54.7 | 8.2 |
| 0 1 8 | 2.2179 | 40.65 | 2 | 90.9 | 1.3 | 32.3 | 2.8 |
| −2 1 5 | 2.1673 | 41.64 | 2 | 130.7 | 2.6 | 22.0 | 1.2 |
| 1 −3 2 | 2.1524 | 41.94 | 2 | 149.8 | 3.4 | 35.8 | 3.2 |
| −2 2 2 | 2.1359 | 42.28 | 2 | 148.1 | 3.3 | 31.3 | 2.4 |
| 1 4 −2 | 2.1338 | 42.32 | 2 | 136.0 | 2.7 | 33.2 | 2.7 |
| 0 4 4 | 2.1289 | 42.43 | 2 | 134.4 | 2.7 | 27.3 | 1.8 |
| 2 4 2 | 2.0885 | 43.29 | 2 | 165.4 | 3.9 | 35.1 | 3.0 |
| 2 4 3 | 2.0472 | 44.21 | 2 | 142.3 | 2.7 | 26.2 | 1.6 |
| 0 2 −7 | 2.0052 | 45.18 | 2 | 234.6 | 7.1 | 59.1 | 7.8 |
| 1 1 −8 | 2.0020 | 45.26 | 2 | 38.9 | 0.2 | 39.7 | 3.5 |
| 2 −2 2 | 1.9940 | 45.45 | 2 | 235.2 | 7.0 | 55.4 | 6.8 |
| 2 4 −2 | 1.9700 | 46.04 | 2 | 196.3 | 4.7 | 44.5 | 4.3 |
| 0 0 9 | 1.9374 | 46.85 | 2 | 209.5 | 5.2 | 50.4 | 5.3 |
| 2 −1 5 | 1.9304 | 47.04 | 2 | 157.4 | 2.9 | 28.1 | 1.6 |
| 0 4 −3 | 1.9300 | 47.05 | 2 | 153.7 | 2.8 | 39.7 | 3.3 |
| 2 3 −5 | 1.9284 | 47.09 | 2 | 161.3 | 3.0 | 31.2 | 2.0 |
| 2 2 7 | 1.9237 | 47.21 | 2 | 137.0 | 2.2 | 46.6 | 4.5 |
| 3 3 1 | 1.8974 | 47.91 | 2 | 43.2 | 0.2 | 37.1 | 2.8 |
| 3 0 1 | 1.8923 | 48.04 | 2 | 85.3 | 0.8 | 47.4 | 4.5 |
| 3 2 −3 | 1.8876 | 48.17 | 2 | 161.4 | 2.9 | 33.8 | 2.3 |
| 3 3 −1 | 1.8768 | 48.47 | 2 | 106.7 | 1.2 | 45.1 | 4.0 |
| −1 1 9 | 1.8711 | 48.62 | 2 | 112.4 | 1.4 | 38.4 | 2.9 |
| 3 0 −3 | 1.8650 | 48.79 | 2 | 92.0 | 0.9 | 45.0 | 3.9 |
| 3 3 3 | 1.8320 | 49.73 | 2 | 105.3 | 1.1 | 38.0 | 2.7 |
| 2 2 −7 | 1.8293 | 49.81 | 2 | 150.0 | 2.3 | 37.7 | 2.7 |
| 3 2 −4 | 1.8130 | 50.29 | 2 | 210.1 | 4.4 | 56.3 | 5.9 |
| 2 −2 4 | 1.8045 | 50.54 | 2 | 108.4 | 1.2 | 40.0 | 2.9 |
| 3 1 4 | 1.8018 | 50.62 | 2 | 276.7 | 7.6 | 62.4 | 7.2 |
| 0 5 2 | 1.7856 | 51.11 | 2 | 206.4 | 4.1 | 49.9 | 4.5 |
| 0 3 9 | 1.7807 | 51.26 | 2 | 117.5 | 1.3 | 58.7 | 6.2 |
| 3 3 −3 | 1.7779 | 51.35 | 2 | 183.6 | 3.2 | 38.0 | 2.6 |
| 3 1 −5 | 1.7686 | 51.64 | 2 | 161.9 | 2.5 | 56.9 | 5.7 |
| −3 1 2 | 1.7661 | 51.72 | 2 | 178.4 | 3.0 | 46.8 | 3.9 |
| 3 −1 0 | 1.7635 | 51.80 | 2 | 191.2 | 3.4 | 50.8 | 4.6 |
| 2 1 8 | 1.7586 | 51.96 | 2 | 67.5 | 0.4 | 38.5 | 2.6 |
| −2 2 7 | 1.7492 | 52.26 | 2 | 113.9 | 1.2 | 46.1 | 3.7 |
| 1 4 8 | 1.7385 | 52.60 | 2 | 170.2 | 2.6 | 57.2 | 5.6 |
| 3 0 −5 | 1.7379 | 52.62 | 2 | 135.6 | 1.7 | 38.9 | 2.6 |
| 3 4 0 | 1.7363 | 52.67 | 2 | 152.5 | 2.1 | 39.5 | 2.7 |
| 3 4 2 | 1.7312 | 52.84 | 2 | 178.2 | 2.9 | 44.0 | 3.3 |
| 2 5 4 | 1.7227 | 53.12 | 2 | 110.1 | 1.1 | 43.3 | 3.2 |
| 1 1 10 | 1.6915 | 54.18 | 2 | 111.5 | 1.1 | 42.9 | 3.0 |
| 1 −4 3 | 1.6842 | 54.44 | 2 | 129.0 | 1.4 | 46.5 | 3.5 |
| 2 3 −7 | 1.6737 | 54.80 | 2 | 204.4 | 3.5 | 45.9 | 3.4 |
| 1 5 −3 | 1.6732 | 54.82 | 2 | 133.2 | 1.5 | 46.9 | 3.6 |
| 2 −1 7 | 1.6704 | 54.92 | 2 | 192.3 | 3.0 | 46.1 | 3.4 |
| 1 1 −10 | 1.6441 | 55.88 | 2 | 95.1 | 0.7 | 42.8 | 2.9 |
| 2 −3 3 | 1.6363 | 56.17 | 2 | 111.2 | 1.0 | 45.9 | 3.3 |
| 2 1 9 | 1.6227 | 56.68 | 2 | 181.2 | 2.5 | 46.8 | 3.4 |
| 2 5 −3 | 1.6193 | 56.81 | 2 | 142.4 | 1.5 | 56.5 | 4.9 |
| 0 5 7 | 1.5843 | 58.18 | 2 | 121.0 | 1.1 | 42.8 | 2.7 |
| −2 4 2 | 1.5525 | 59.49 | 2 | 181.6 | 2.3 | 56.2 | 4.5 |
| 2 6 2 | 1.5244 | 60.71 | 2 | 162.8 | 1.7 | 51.9 | 3.7 |
| 4 2 0 | 1.5146 | 61.14 | 2 | 264.2 | 4.5 | 48.6 | 3.2 |
| 1 −5 2 | 1.4757 | 62.93 | 2 | 145.2 | 1.3 | 47.7 | 3.0 |

### Limits

As a test, six supercells were drawn from the harmonic phonons' own distribution of displacements, with zero-point motion. This is the rms force that the harmonic constants miss in them, as a share of the whole, at the first of 100, 300 and 600 K where it passes 40%. A large share need not shift an element's mean frequency much.

| T (K) | All atoms of S12 | H | Ca | Rb | Sn |
| --- | --- | --- | --- | --- | --- |
| 100 | 65% | 69% | 42% | 47% | 42% |

Texture, absorption, anomalous scattering and diffuse scattering are left out. The peaks' angles have no error bar, since the learned potential's relaxed structure is too far from DFT's for their lines to be compared. For these phonons DFT's structure of S12 was relaxed afresh in the learned potential, which changed it by −0.9% in volume and up to 0.92 Å in an atom's place. Only the thermal motion and expansion come from the result, which can differ from the search's structure too. In S12 65% of the rms force at 100 K isn't harmonic, so its values at that temperature and above are rough. No separate long-range electric term is added to the phonons, so the splitting of longitudinal from transverse optical modes is missing at Γ and rough near it. Ordinary hydrogen gives neutrons a large incoherent background, and the deuteride's strengths would differ.

## Local structure and the atoms' vibrations of polymorph S12

The phonons here are calculated in the learned interatomic potential that was used for the structure search.

Total scattering and X-ray absorption fine structure see distances between atoms, blurred by vibration. Neighbours tend to move together, so the blur is less than their separate motions would give. For two atoms joined by the unit vector d, the mean square relative displacement is σ² = d·U₁·d + d·U₂·d − 2⟨(d·u₁)(d·u₂)⟩, where U is an atom's own mean square displacement and the last term is summed over all the phonons with their phases.

### Polymorph S12

The phonons are the learned potential's, from a supercell of 360 atoms and a mesh of 12×8×4 wave vectors. Distances are those of its static structure, with no thermal expansion.

#### Near contacts

Each row is a set of contacts that symmetry makes equal, in the first shell of its two elements. Two elements are listed if their shortest distance is within 1.25 times the larger of their nearest-neighbour distances. A shell ends at the widest gap in their distances that begins within 1.35 times the shortest. σ² is in Å². The last column is the share of the two atoms' separate motion at 300 K that their moving together removes.

| Pair | Length (Å) | In the primitive cell | σ² at 20 K | σ² at 100 K | σ² at 200 K | σ² at 300 K | σ² at 450 K | σ² at 600 K | Correlation |
| --- | --- | --- | --- | --- | --- | --- | --- | --- | --- |
| H–H | 0.750 | 1 | 0.0079 | 0.0079 | 0.0079 | 0.0079 | 0.0079 | 0.0079 | 94% |
| H–H | 0.751 | 1 | 0.0079 | 0.0079 | 0.0079 | 0.0079 | 0.0079 | 0.0079 | 96% |
| Ca–H | 2.189 | 1 | 0.0148 | 0.0150 | 0.0155 | 0.0162 | 0.0178 | 0.0199 | 62% |
| Ca–H | 2.191 | 1 | 0.0170 | 0.0172 | 0.0176 | 0.0183 | 0.0203 | 0.0229 | 64% |
| Ca–H | 2.193 | 1 | 0.0177 | 0.0179 | 0.0183 | 0.0191 | 0.0213 | 0.0242 | 64% |
| Ca–H | 2.197 | 1 | 0.0162 | 0.0164 | 0.0169 | 0.0176 | 0.0194 | 0.0218 | 64% |
| Ca–H | 2.199 | 1 | 0.0157 | 0.0158 | 0.0163 | 0.0172 | 0.0190 | 0.0215 | 58% |
| Ca–H | 2.208 | 1 | 0.0177 | 0.0178 | 0.0180 | 0.0186 | 0.0202 | 0.0227 | 69% |
| Ca–H | 2.223 | 1 | 0.0179 | 0.0180 | 0.0182 | 0.0187 | 0.0204 | 0.0229 | 69% |
| Ca–H | 2.224 | 1 | 0.0180 | 0.0181 | 0.0187 | 0.0198 | 0.0224 | 0.0257 | 68% |
| Ca–H | 2.228 | 1 | 0.0155 | 0.0157 | 0.0164 | 0.0173 | 0.0191 | 0.0215 | 64% |
| Ca–H | 2.232 | 1 | 0.0176 | 0.0178 | 0.0181 | 0.0188 | 0.0207 | 0.0234 | 63% |
| Ca–H | 2.244 | 1 | 0.0188 | 0.0190 | 0.0193 | 0.0201 | 0.0224 | 0.0255 | 62% |
| Ca–H | 2.245 | 1 | 0.0173 | 0.0175 | 0.0183 | 0.0194 | 0.0219 | 0.0251 | 64% |
| Ca–H | 2.247 | 1 | 0.0182 | 0.0185 | 0.0191 | 0.0203 | 0.0228 | 0.0262 | 55% |
| Ca–H | 2.267 | 1 | 0.0186 | 0.0188 | 0.0194 | 0.0203 | 0.0227 | 0.0259 | 62% |
| Ca–H | 2.278 | 1 | 0.0192 | 0.0194 | 0.0200 | 0.0210 | 0.0237 | 0.0272 | 68% |
| Ca–H | 2.281 | 1 | 0.0175 | 0.0177 | 0.0185 | 0.0197 | 0.0223 | 0.0256 | 57% |
| Ca–H | 2.281 | 1 | 0.0191 | 0.0193 | 0.0200 | 0.0211 | 0.0238 | 0.0274 | 61% |
| Ca–H | 2.293 | 1 | 0.0194 | 0.0197 | 0.0204 | 0.0215 | 0.0244 | 0.0282 | 55% |
| Ca–H | 2.304 | 1 | 0.0211 | 0.0213 | 0.0222 | 0.0238 | 0.0275 | 0.0322 | 56% |
| Ca–H | 2.307 | 1 | 0.0205 | 0.0207 | 0.0213 | 0.0224 | 0.0255 | 0.0295 | 60% |
| Ca–H | 2.310 | 1 | 0.0216 | 0.0219 | 0.0227 | 0.0241 | 0.0277 | 0.0325 | 59% |
| Ca–H | 2.313 | 1 | 0.0214 | 0.0216 | 0.0223 | 0.0238 | 0.0274 | 0.0321 | 58% |
| Ca–H | 2.322 | 1 | 0.0209 | 0.0211 | 0.0217 | 0.0229 | 0.0261 | 0.0304 | 54% |
| Ca–H | 2.338 | 1 | 0.0218 | 0.0222 | 0.0234 | 0.0255 | 0.0300 | 0.0355 | 50% |
| Ca–H | 2.352 | 1 | 0.0223 | 0.0227 | 0.0238 | 0.0257 | 0.0301 | 0.0356 | 56% |
| Ca–H | 2.356 | 1 | 0.0215 | 0.0219 | 0.0232 | 0.0253 | 0.0297 | 0.0352 | 52% |
| Ca–H | 2.396 | 1 | 0.0244 | 0.0248 | 0.0260 | 0.0285 | 0.0339 | 0.0406 | 57% |
| Ca–H | 2.412 | 1 | 0.0255 | 0.0262 | 0.0281 | 0.0314 | 0.0383 | 0.0463 | 43% |
| Ca–H | 2.420 | 1 | 0.0263 | 0.0273 | 0.0303 | 0.0349 | 0.0436 | 0.0535 | 51% |
| Ca–H | 2.422 | 1 | 0.0271 | 0.0278 | 0.0300 | 0.0340 | 0.0419 | 0.0511 | 51% |
| Ca–H | 2.438 | 1 | 0.0245 | 0.0253 | 0.0274 | 0.0306 | 0.0371 | 0.0449 | 50% |
| Ca–H | 2.461 | 1 | 0.0251 | 0.0257 | 0.0276 | 0.0308 | 0.0374 | 0.0452 | 48% |
| Ca–H | 2.491 | 1 | 0.0294 | 0.0307 | 0.0347 | 0.0406 | 0.0517 | 0.0641 | 41% |
| Ca–H | 2.509 | 1 | 0.0321 | 0.0361 | 0.0447 | 0.0554 | 0.0739 | 0.0937 | 25% |
| Rb–H | 2.717 | 1 | 0.0235 | 0.0247 | 0.0269 | 0.0301 | 0.0366 | 0.0442 | 61% |
| Rb–H | 2.735 | 1 | 0.0237 | 0.0260 | 0.0298 | 0.0345 | 0.0431 | 0.0529 | 57% |
| Rb–H | 2.738 | 1 | 0.0275 | 0.0288 | 0.0313 | 0.0355 | 0.0440 | 0.0539 | 59% |
| Rb–H | 2.778 | 1 | 0.0247 | 0.0267 | 0.0307 | 0.0360 | 0.0455 | 0.0562 | 59% |
| Rb–H | 2.840 | 1 | 0.0378 | 0.0416 | 0.0533 | 0.0684 | 0.0936 | 0.1202 | 54% |
| Rb–H | 2.857 | 1 | 0.0212 | 0.0245 | 0.0302 | 0.0364 | 0.0468 | 0.0582 | 44% |
| Rb–H | 2.858 | 1 | 0.0326 | 0.0347 | 0.0396 | 0.0471 | 0.0611 | 0.0766 | 51% |
| Rb–H | 2.864 | 1 | 0.0265 | 0.0306 | 0.0381 | 0.0472 | 0.0627 | 0.0793 | 37% |
| Rb–H | 2.873 | 1 | 0.0266 | 0.0320 | 0.0414 | 0.0527 | 0.0713 | 0.0908 | 52% |
| Rb–H | 2.876 | 1 | 0.0280 | 0.0304 | 0.0353 | 0.0419 | 0.0538 | 0.0671 | 38% |
| Rb–H | 2.879 | 1 | 0.0331 | 0.0359 | 0.0431 | 0.0530 | 0.0704 | 0.0892 | 45% |
| Rb–H | 2.880 | 1 | 0.0363 | 0.0385 | 0.0453 | 0.0554 | 0.0734 | 0.0930 | 42% |
| Rb–H | 2.900 | 1 | 0.0295 | 0.0338 | 0.0413 | 0.0509 | 0.0674 | 0.0853 | 46% |
| Rb–H | 2.923 | 1 | 0.0337 | 0.0361 | 0.0416 | 0.0499 | 0.0652 | 0.0820 | 38% |
| Rb–H | 2.924 | 1 | 0.0346 | 0.0387 | 0.0481 | 0.0604 | 0.0813 | 0.1036 | 47% |
| Rb–H | 2.930 | 1 | 0.0253 | 0.0328 | 0.0448 | 0.0584 | 0.0803 | 0.1030 | 36% |
| Rb–H | 2.934 | 1 | 0.0322 | 0.0371 | 0.0455 | 0.0562 | 0.0748 | 0.0950 | 42% |
| Rb–H | 2.936 | 1 | 0.0311 | 0.0371 | 0.0476 | 0.0605 | 0.0822 | 0.1052 | 42% |
| Rb–H | 2.937 | 1 | 0.0259 | 0.0323 | 0.0425 | 0.0539 | 0.0725 | 0.0922 | 37% |
| Rb–H | 2.938 | 1 | 0.0312 | 0.0357 | 0.0436 | 0.0536 | 0.0710 | 0.0899 | 39% |
| Rb–H | 2.938 | 1 | 0.0288 | 0.0325 | 0.0392 | 0.0476 | 0.0623 | 0.0784 | 27% |
| Rb–H | 2.938 | 1 | 0.0358 | 0.0396 | 0.0476 | 0.0586 | 0.0782 | 0.0993 | 41% |
| Rb–H | 2.939 | 1 | 0.0326 | 0.0355 | 0.0418 | 0.0506 | 0.0663 | 0.0836 | 36% |
| Rb–H | 2.940 | 1 | 0.0342 | 0.0376 | 0.0459 | 0.0570 | 0.0763 | 0.0971 | 45% |
| Rb–H | 2.947 | 1 | 0.0336 | 0.0442 | 0.0625 | 0.0832 | 0.1165 | 0.1509 | 34% |
| Rb–H | 2.951 | 1 | 0.0364 | 0.0404 | 0.0511 | 0.0650 | 0.0882 | 0.1130 | 40% |
| Rb–H | 2.954 | 1 | 0.0223 | 0.0273 | 0.0356 | 0.0445 | 0.0590 | 0.0744 | 39% |
| Rb–H | 2.963 | 1 | 0.0257 | 0.0287 | 0.0343 | 0.0410 | 0.0529 | 0.0660 | 35% |
| Rb–H | 2.976 | 1 | 0.0255 | 0.0286 | 0.0341 | 0.0408 | 0.0526 | 0.0656 | 42% |
| Rb–H | 2.979 | 1 | 0.0335 | 0.0374 | 0.0452 | 0.0556 | 0.0738 | 0.0936 | 33% |
| Rb–H | 2.981 | 1 | 0.0353 | 0.0397 | 0.0496 | 0.0624 | 0.0843 | 0.1077 | 44% |
| Rb–H | 2.982 | 1 | 0.0319 | 0.0361 | 0.0438 | 0.0537 | 0.0710 | 0.0899 | 37% |
| Rb–H | 2.986 | 1 | 0.0323 | 0.0382 | 0.0487 | 0.0617 | 0.0836 | 0.1068 | 33% |
| Rb–H | 2.986 | 1 | 0.0358 | 0.0393 | 0.0477 | 0.0591 | 0.0791 | 0.1006 | 36% |
| Rb–H | 3.006 | 1 | 0.0344 | 0.0404 | 0.0526 | 0.0673 | 0.0919 | 0.1178 | 42% |
| Rb–H | 3.034 | 1 | 0.0340 | 0.0475 | 0.0687 | 0.0923 | 0.1301 | 0.1690 | 23% |
| Rb–H | 3.039 | 1 | 0.0253 | 0.0293 | 0.0363 | 0.0444 | 0.0581 | 0.0729 | 36% |
| Rb–H | 3.055 | 1 | 0.0389 | 0.0451 | 0.0577 | 0.0738 | 0.1009 | 0.1297 | 27% |
| Rb–H | 3.060 | 1 | 0.0367 | 0.0444 | 0.0586 | 0.0760 | 0.1047 | 0.1349 | 26% |
| Rb–H | 3.067 | 1 | 0.0448 | 0.0510 | 0.0648 | 0.0832 | 0.1145 | 0.1477 | 23% |
| Rb–H | 3.069 | 1 | 0.0418 | 0.0474 | 0.0607 | 0.0779 | 0.1069 | 0.1377 | 25% |
| Rb–H | 3.069 | 1 | 0.0623 | 0.0785 | 0.1179 | 0.1629 | 0.2341 | 0.3071 | 44% |
| Rb–H | 3.071 | 1 | 0.0271 | 0.0338 | 0.0447 | 0.0569 | 0.0768 | 0.0979 | 29% |
| Rb–H | 3.076 | 1 | 0.0254 | 0.0360 | 0.0518 | 0.0684 | 0.0946 | 0.1218 | 27% |
| Rb–H | 3.080 | 1 | 0.0455 | 0.0519 | 0.0661 | 0.0852 | 0.1174 | 0.1515 | 23% |
| Rb–H | 3.089 | 1 | 0.0527 | 0.0608 | 0.0837 | 0.1119 | 0.1578 | 0.2055 | 33% |
| Rb–H | 3.091 | 1 | 0.0570 | 0.0789 | 0.1211 | 0.1686 | 0.2431 | 0.3193 | 25% |
| Rb–H | 3.093 | 1 | 0.0306 | 0.0356 | 0.0447 | 0.0557 | 0.0744 | 0.0945 | 28% |
| Rb–H | 3.095 | 1 | 0.0551 | 0.0624 | 0.0849 | 0.1133 | 0.1596 | 0.2078 | 40% |
| Rb–H | 3.114 | 1 | 0.0542 | 0.0624 | 0.0861 | 0.1151 | 0.1625 | 0.2116 | 29% |
| Rb–H | 3.119 | 1 | 0.0382 | 0.0447 | 0.0573 | 0.0731 | 0.0999 | 0.1283 | 25% |
| Rb–H | 3.126 | 1 | 0.0369 | 0.0425 | 0.0532 | 0.0669 | 0.0906 | 0.1159 | 22% |
| Rb–H | 3.152 | 1 | 0.0324 | 0.0536 | 0.0833 | 0.1143 | 0.1626 | 0.2122 | 24% |
| Rb–H | 3.183 | 1 | 0.0522 | 0.0683 | 0.1008 | 0.1380 | 0.1972 | 0.2581 | 15% |
| Rb–H | 3.201 | 1 | 0.0853 | 0.1142 | 0.1832 | 0.2602 | 0.3800 | 0.5017 | 36% |
| Rb–H | 3.214 | 1 | 0.0428 | 0.0544 | 0.0746 | 0.0986 | 0.1379 | 0.1789 | 15% |
| Rb–H | 3.224 | 1 | 0.0406 | 0.0494 | 0.0657 | 0.0856 | 0.1185 | 0.1531 | 10% |
| Rb–H | 3.228 | 1 | 0.0373 | 0.0535 | 0.0787 | 0.1067 | 0.1512 | 0.1970 | 9% |
| Rb–H | 3.230 | 1 | 0.0377 | 0.0457 | 0.0605 | 0.0784 | 0.1081 | 0.1394 | 20% |
| Rb–H | 3.247 | 1 | 0.0557 | 0.0657 | 0.0921 | 0.1243 | 0.1765 | 0.2305 | 36% |
| Rb–H | 3.257 | 1 | 0.0611 | 0.0880 | 0.1386 | 0.1944 | 0.2817 | 0.3708 | 9% |
| Rb–H | 3.267 | 1 | 0.0626 | 0.0741 | 0.1072 | 0.1468 | 0.2102 | 0.2754 | 25% |
| Rb–H | 3.271 | 1 | 0.0404 | 0.0808 | 0.1360 | 0.1934 | 0.2815 | 0.3709 | −9% |
| Rb–H | 3.273 | 1 | 0.0411 | 0.0508 | 0.0692 | 0.0912 | 0.1272 | 0.1648 | 25% |
| Rb–H | 3.278 | 1 | 0.0578 | 0.0677 | 0.0957 | 0.1299 | 0.1849 | 0.2417 | 28% |
| Rb–H | 3.307 | 1 | 0.0491 | 0.0633 | 0.0917 | 0.1247 | 0.1773 | 0.2316 | 8% |
| Rb–H | 3.314 | 1 | 0.0435 | 0.0662 | 0.1015 | 0.1403 | 0.2013 | 0.2637 | 0% |
| Rb–H | 3.472 | 1 | 0.0517 | 0.0703 | 0.1052 | 0.1446 | 0.2071 | 0.2713 | 7% |
| Rb–H | 3.540 | 1 | 0.0429 | 0.0662 | 0.1025 | 0.1419 | 0.2038 | 0.2671 | −6% |
| Rb–H | 3.562 | 1 | 0.0896 | 0.1371 | 0.2304 | 0.3318 | 0.4879 | 0.6458 | 0% |
| Rb–H | 3.565 | 1 | 0.0589 | 0.0906 | 0.1452 | 0.2049 | 0.2978 | 0.3922 | 0% |
| Rb–H | 3.565 | 1 | 0.0354 | 0.0461 | 0.0640 | 0.0843 | 0.1172 | 0.1515 | 9% |
| Sn–H | 1.786 | 1 | 0.0104 | 0.0104 | 0.0105 | 0.0105 | 0.0107 | 0.0110 | 90% |
| Sn–H | 1.790 | 1 | 0.0105 | 0.0105 | 0.0106 | 0.0106 | 0.0108 | 0.0111 | 90% |
| Sn–H | 1.791 | 1 | 0.0106 | 0.0106 | 0.0106 | 0.0107 | 0.0108 | 0.0112 | 85% |
| Sn–H | 1.795 | 1 | 0.0107 | 0.0107 | 0.0107 | 0.0108 | 0.0109 | 0.0113 | 88% |
| Sn–H | 1.803 | 1 | 0.0108 | 0.0108 | 0.0108 | 0.0109 | 0.0111 | 0.0115 | 84% |
| Sn–H | 1.806 | 1 | 0.0110 | 0.0110 | 0.0111 | 0.0111 | 0.0113 | 0.0117 | 89% |
| Sn–H | 1.811 | 1 | 0.0111 | 0.0111 | 0.0111 | 0.0112 | 0.0114 | 0.0118 | 91% |
| Sn–H | 1.831 | 1 | 0.0116 | 0.0117 | 0.0118 | 0.0119 | 0.0122 | 0.0129 | 84% |

Where a shell is narrow, a measurement sees its thermal σ² and the static variance of its lengths added together. By kind, and split at any gap of over 0.2 Å, these are:

| Pair | Contacts in the primitive cell | Mean length (Å) | Static variance (Å²) | Thermal σ² at 20 K (Å²) | At 300 K | Range of lengths (Å) | Range of σ² at 300 K |
| --- | --- | --- | --- | --- | --- | --- | --- |
| H–H | 2 | 0.750 | 0.0000 | 0.0079 | 0.0079 | 0.750 to 0.751 | 0.0079 to 0.0079 |
| Ca–H | 34 | 2.305 | 0.0083 | 0.0206 | 0.0243 | 2.189 to 2.509 | 0.0162 to 0.0554 |
| Rb–H | 72 | 3.062 | 0.0376 | 0.0387 | 0.0874 | 2.717 to 3.565 | 0.0301 to 0.3318 |
| Sn–H | 8 | 1.802 | 0.0002 | 0.0108 | 0.0109 | 1.786 to 1.831 | 0.0105 to 0.0119 |

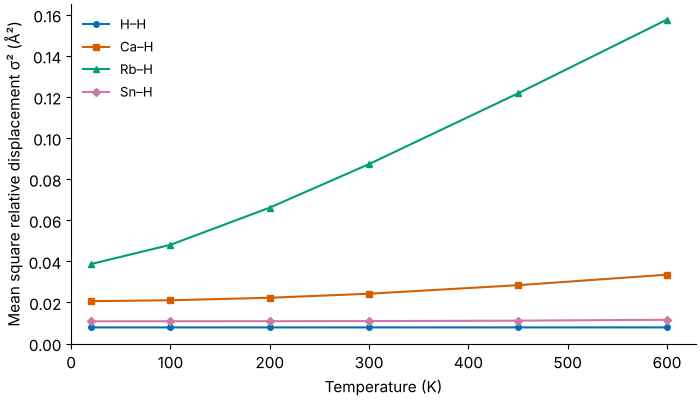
The mean σ² of each kind of near contact in S12. A stiff bond has a small value that rises slowly.

#### Pair distribution

Every pair within 13.5 Å adds a Gaussian of variance σ² at its distance. With ρᵢⱼ(r) the pairs of two elements per Å and per atom, each counted from both of its atoms, ρ the atoms per Å³ and w an element's weight, G(r) = Σ wᵢ·wⱼ·ρᵢⱼ(r)/(⟨w⟩²·r) − 4πr·ρ. Here ρ = 1/19.704. For X-rays w is taken as the atomic number. At 300 K, in 1/Å²:

| r (Å) | X-rays |
| --- | --- |
| 1.20 | −0.77 |
| 1.30 | −0.83 |
| 1.40 | −0.89 |
| 1.50 | −0.95 |
| 1.60 | −0.99 |
| 1.70 | −0.97 |
| 1.80 | −0.97 |
| 1.90 | −1.10 |
| 2.00 | −1.21 |
| 2.10 | −1.25 |
| 2.20 | −1.26 |
| 2.30 | −1.31 |
| 2.40 | −1.40 |
| 2.50 | −1.47 |
| 2.60 | −1.52 |
| 2.70 | −1.49 |
| 2.80 | −0.83 |
| 2.90 | 0.18 |
| 3.00 | −0.77 |
| 3.10 | −1.61 |
| 3.20 | −1.65 |
| 3.30 | −1.36 |
| 3.40 | −0.65 |
| 3.50 | 0.60 |
| 3.60 | 2.11 |
| 3.70 | 3.36 |
| 3.80 | 4.00 |
| 3.90 | 3.88 |
| 4.00 | 3.23 |
| 4.10 | 2.53 |
| 4.20 | 1.94 |
| 4.30 | 1.37 |
| 4.40 | 0.76 |
| 4.50 | 0.16 |
| 4.60 | −0.38 |
| 4.70 | −0.85 |
| 4.80 | −1.22 |
| 4.90 | −1.43 |
| 5.00 | −1.49 |
| 5.10 | −1.45 |
| 5.20 | −1.38 |
| 5.30 | −1.35 |
| 5.40 | −1.35 |
| 5.50 | −1.35 |
| 5.60 | −1.25 |
| 5.70 | −0.99 |
| 5.80 | −0.61 |
| 5.90 | −0.26 |
| 6.00 | −0.08 |
| 6.10 | −0.09 |
| 6.20 | −0.12 |
| 6.30 | −0.03 |
| 6.40 | 0.16 |
| 6.50 | 0.41 |
| 6.60 | 0.65 |
| 6.70 | 0.88 |
| 6.80 | 1.10 |
| 6.90 | 1.36 |
| 7.00 | 1.63 |
| 7.10 | 1.82 |
| 7.20 | 1.80 |
| 7.30 | 1.56 |
| 7.40 | 1.15 |
| 7.50 | 0.68 |
| 7.60 | 0.30 |
| 7.70 | 0.06 |
| 7.80 | −0.07 |
| 7.90 | −0.22 |
| 8.00 | −0.52 |

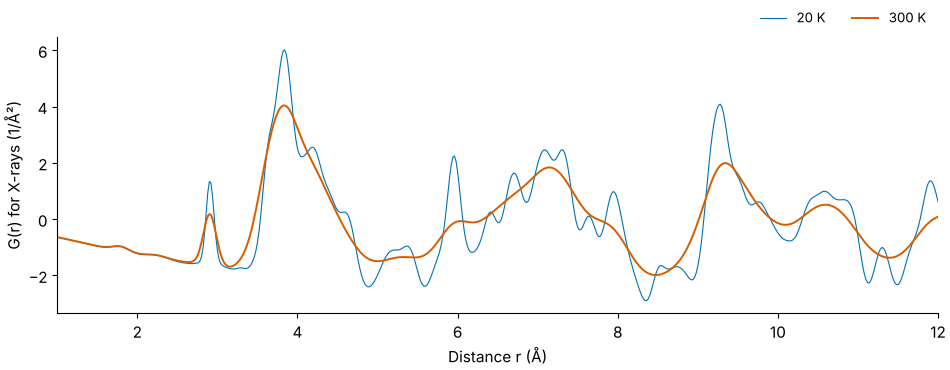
The reduced pair distribution function of S12 at 20 and 300 K, weighted for X-rays. The peaks' widths come from harmonic vibration alone, with no instrument's blur.

#### Kinetic energies and isotopes

An atom's kinetic energy K is half of its share of every mode's energy, and its mean force constant is its mass times its mean square angular frequency. K exceeds the classical 3kT/2 by an amount that, when hot, goes as the force constant over the mass, so among one element's sites the stiffest draws the heavy isotopes most. Modes too soft to count elsewhere are given their classical energy here. For a nominal isotope one unit heavier than the element's mean mass m, whether or not it has one, ln β = (K/kT − 3/2)/(m + 1), to first order in the mass. For the first site below at 300 K that is (106.395/25.852 − 1.5)/(1.01 + 1) = 1302.57×10⁻³. Between two phases at equilibrium the difference of their 1000 ln β is the vibrational part of the fractionation, per thousand. In the heaviest elements the nucleus's size matters more.

| Element | Atoms | Nearest neighbour (Å) | K at 20 K (meV) | K at 300 K | K at 600 K | Force constant (N/m) | 1000 ln β at 300 K | At 600 K |
| --- | --- | --- | --- | --- | --- | --- | --- | --- |
| H | 1 | 0.751 | 92.776 | 106.395 | 134.711 | 185 | 1302.57 | 550.51 |
| H | 1 | 1.791 | 83.099 | 89.276 | 111.073 | 63 | 972.79 | 322.83 |
| H | 1 | 2.223 | 64.373 | 70.492 | 95.955 | 31 | 610.93 | 177.22 |
| H | 1 | 1.811 | 76.967 | 84.879 | 107.929 | 57 | 888.09 | 292.55 |
| H | 1 | 1.790 | 79.076 | 87.057 | 109.891 | 61 | 930.03 | 311.45 |
| H | 1 | 0.750 | 86.827 | 104.011 | 133.786 | 185 | 1256.64 | 541.60 |
| H | 1 | 1.795 | 80.874 | 87.675 | 110.003 | 61 | 941.95 | 312.52 |
| H | 1 | 1.803 | 83.641 | 89.274 | 110.801 | 62 | 972.75 | 320.22 |
| H | 1 | 2.717 | 55.828 | 63.468 | 91.356 | 23 | 475.63 | 132.92 |
| H | 1 | 2.189 | 81.927 | 86.477 | 107.286 | 53 | 918.87 | 286.36 |
| H | 1 | 2.267 | 75.617 | 79.390 | 101.455 | 41 | 782.33 | 230.19 |
| H | 1 | 1.806 | 79.325 | 86.463 | 108.887 | 58 | 918.59 | 301.78 |
| H | 1 | 2.304 | 71.822 | 76.514 | 99.734 | 38 | 726.94 | 213.62 |
| H | 1 | 0.751 | 92.072 | 106.491 | 135.023 | 186 | 1304.41 | 553.52 |
| H | 1 | 2.228 | 76.057 | 81.307 | 103.553 | 46 | 819.27 | 250.40 |
| H | 1 | 2.232 | 76.288 | 80.560 | 102.540 | 43 | 804.88 | 240.65 |
| H | 1 | 2.322 | 64.940 | 70.832 | 96.014 | 31 | 617.49 | 177.78 |
| H | 1 | 2.208 | 62.625 | 69.480 | 95.438 | 31 | 591.44 | 172.24 |
| H | 1 | 0.750 | 92.404 | 106.238 | 134.704 | 186 | 1299.53 | 550.44 |
| H | 1 | 2.224 | 83.161 | 87.291 | 107.444 | 53 | 934.54 | 287.88 |
| H | 1 | 2.422 | 68.809 | 73.563 | 97.611 | 34 | 670.09 | 193.17 |
| H | 1 | 1.831 | 79.396 | 85.412 | 107.647 | 55 | 898.34 | 289.83 |
| H | 1 | 2.307 | 67.236 | 72.775 | 97.288 | 34 | 654.91 | 190.06 |
| H | 1 | 2.281 | 76.534 | 80.679 | 102.519 | 43 | 807.18 | 240.45 |
| H | 1 | 2.278 | 71.738 | 76.266 | 99.498 | 38 | 722.17 | 211.34 |
| H | 1 | 2.191 | 91.705 | 94.281 | 112.093 | 61 | 1069.20 | 332.66 |
| H | 1 | 1.786 | 82.544 | 89.443 | 111.415 | 64 | 976.01 | 326.13 |
| Ca | 1 | 2.189 | 16.843 | 42.016 | 79.296 | 114 | 3.05 | 0.82 |
| Ca | 1 | 2.197 | 17.995 | 42.439 | 79.515 | 128 | 3.45 | 0.92 |
| Ca | 1 | 2.232 | 17.644 | 42.296 | 79.434 | 123 | 3.31 | 0.88 |
| Ca | 1 | 2.191 | 15.801 | 41.631 | 79.067 | 98 | 2.69 | 0.71 |
| Ca | 1 | 2.208 | 15.835 | 41.831 | 79.207 | 109 | 2.87 | 0.78 |
| Rb | 1 | 2.900 | 5.642 | 39.095 | 77.717 | 22 | 0.14 | 0.04 |
| Rb | 1 | 2.934 | 5.420 | 39.051 | 77.694 | 19 | 0.12 | 0.03 |
| Rb | 1 | 2.738 | 6.832 | 39.240 | 77.790 | 32 | 0.21 | 0.05 |
| Rb | 1 | 2.864 | 6.969 | 39.248 | 77.793 | 32 | 0.21 | 0.05 |
| Rb | 1 | 2.717 | 6.708 | 39.225 | 77.784 | 31 | 0.20 | 0.05 |
| Rb | 1 | 2.735 | 6.214 | 39.142 | 77.740 | 25 | 0.16 | 0.04 |
| Rb | 1 | 2.873 | 5.387 | 39.041 | 77.689 | 18 | 0.12 | 0.03 |
| Rb | 1 | 2.778 | 6.041 | 39.163 | 77.751 | 27 | 0.17 | 0.04 |
| Rb | 1 | 2.858 | 6.450 | 39.179 | 77.759 | 28 | 0.18 | 0.05 |
| Sn | 1 | 1.791 | 8.163 | 39.973 | 78.270 | 150 | 0.39 | 0.12 |
| Sn | 1 | 1.806 | 7.246 | 39.907 | 78.236 | 143 | 0.36 | 0.11 |
| Sn | 1 | 1.795 | 7.936 | 39.981 | 78.266 | 148 | 0.39 | 0.11 |
| Sn | 1 | 1.786 | 7.895 | 40.022 | 78.304 | 158 | 0.40 | 0.12 |

### Limits

As a test, six supercells were drawn from the harmonic phonons' own distribution of displacements, with zero-point motion. This is the rms force that the harmonic constants miss in them, as a share of the whole, at the first of 100, 300 and 600 K where it passes 40%. A large share need not shift an element's mean frequency much.

| T (K) | All atoms of S12 | H | Ca | Rb | Sn |
| --- | --- | --- | --- | --- | --- |
| 100 | 65% | 69% | 42% | 47% | 42% |

The motion is harmonic, so the peaks are symmetric. These values have no error bar of their own. For these phonons DFT's structure of S12 was relaxed afresh in the learned potential, which changed it by −0.9% in volume and up to 0.92 Å in an atom's place. The phonons are those of the result, which can differ from the search's structure too. In S12 65% of the rms force at 100 K isn't harmonic, so its values at that temperature and above are rough. No separate long-range electric term is added to the phonons, so the splitting of longitudinal from transverse optical modes is missing at Γ and rough near it. The Rb–H shell has no clear end, as the next distance after 3.565 Å is 3.782 Å. No G(r) is given for neutrons, since the mean scattering length that divides it is near zero or isn't tabulated. Hydrogen's ln β is rough, since it is first order in a mass that doubles.

## Carrier masses of Rb9Ca5Sn4H27 (S12)

The bands are VASP's, in r²SCAN, with a Hubbard U where the polymorph has one.

The values are those of state S12, which stands for the polymorph.

### The bands

The cell, in Å, is the one relaxed in r²SCAN+rVV10, with 45 atoms. Tensors below are in its Cartesian frame, directions in square brackets are the nearest short multiples of its vectors, within 8°, and k-points are fractions of its reciprocal vectors.

```
    5.9685    -0.0083    -0.0013
    2.8270     8.7823     0.0311
    0.0310     3.5674    17.0708
```

The density was found in r²SCAN without spin–orbit coupling, in VASP, with plane waves to 500 eV on a 5×3×2 mesh. rVV10, which serves the forces, is left out.

VASP printed these iterations, with the energy, its change and the residuals:

```
       N       E                     dE             d eps       ncg     rms          rms(c)
DAV:   1    -0.411034965873E+03   -0.41103E+03   -0.77368E+00  8330   0.160E+01    0.509E+01
DAV:   2    -0.411014341358E+03    0.20625E-01   -0.16261E+00  9340   0.667E+00    0.337E+01
DAV:   3    -0.410914331433E+03    0.10001E+00   -0.48631E-01  9170   0.563E+00    0.102E+01
DAV:   4    -0.410920680992E+03   -0.63496E-02   -0.19314E-01  9320   0.225E+00    0.570E+00
DAV:   5    -0.410937089584E+03   -0.16409E-01   -0.43426E-02  9600   0.153E+00    0.142E+01
DAV:   6    -0.410920738160E+03    0.16351E-01   -0.29941E-02  8910   0.151E+00    0.880E+00
DAV:   7    -0.410915915293E+03    0.48229E-02   -0.18769E-02  9400   0.771E-01    0.397E+00
DAV:   8    -0.410916737555E+03   -0.82226E-03   -0.82698E-03  9560   0.408E-01    0.401E+00
DAV:   9    -0.410916882211E+03   -0.14466E-03   -0.14144E-03  7320   0.297E-01    0.407E+00
DAV:  10    -0.410916663045E+03    0.21917E-03   -0.86048E-04  7190   0.241E-01    0.333E+00
DAV:  11    -0.410916647549E+03    0.15496E-04   -0.26211E-03  8890   0.355E-01    0.848E-01
DAV:  12    -0.410916924879E+03   -0.27733E-03   -0.12171E-03  7200   0.263E-01    0.630E-01
DAV:  13    -0.410916846512E+03    0.78366E-04   -0.45948E-04  5750   0.155E-01    0.885E-01
DAV:  14    -0.410916551784E+03    0.29473E-03   -0.37263E-04  6060   0.185E-01    0.773E-01
DAV:  15    -0.410916469774E+03    0.82010E-04   -0.15864E-04  5120   0.174E-01    0.656E-01
DAV:  16    -0.410916406476E+03    0.63299E-04   -0.51579E-04  5660   0.171E-01    0.556E-01
DAV:  17    -0.410916413894E+03   -0.74183E-05   -0.21020E-04  4970   0.126E-01    0.408E-01
DAV:  18    -0.410916428936E+03   -0.15042E-04   -0.88811E-05  4210   0.108E-01    0.248E-01
DAV:  19    -0.410916459151E+03   -0.30214E-04   -0.10968E-04  4220   0.109E-01    0.105E-01
DAV:  20    -0.410916451346E+03    0.78044E-05   -0.34062E-05  3820   0.120E-01
   1 F= -.41091645E+03 E0= -.41091645E+03  d E =-.100006E-13
```

Transport needs the bands' slopes within a few kT of each edge, which a uniform mesh smooths over where a valley is narrow. So the levels were found on an 8×6×4 mesh, and its spacing was then halved, up to three times, wherever a band bends sharply near an edge. That gave 170 distinct k-points, 100 of them on the uniform mesh. 3 valence and 9 conduction bands come within 1.2 eV of the edges, and BoltzTraP2 fitted each by a Fourier series that reaches 126 Å in real space. The density, the levels and the fit took 2651 s on 60 CPUs (AMD EPYC).

These are the levels in eV that VASP returned at the 160 k-points that come nearest to either edge, with the nearest first. V1 is the highest valence level and C1 the lowest conduction level.

| k | V3 | V2 | V1 | C1 | C2 | C3 |
| --- | --- | --- | --- | --- | --- | --- |
| (0, 0, 0.5) | 0.1638 | 0.6899 | 1.2507 | 3.1962 | 3.6598 | 3.7704 |
| (0, 0, 0) | 0.1796 | 0.6887 | 1.2545 | 3.2193 | 3.6050 | 3.7530 |
| (0, 0, 0.125) | 0.1775 | 0.6889 | 1.2540 | 3.2156 | 3.6131 | 3.7547 |
| (0, 0, 0.25) | 0.1720 | 0.6893 | 1.2526 | 3.2072 | 3.6326 | 3.7597 |
| (0, 0, 0.375) | 0.1663 | 0.6897 | 1.2513 | 3.1993 | 3.6519 | 3.7667 |
| (0.062, 0, 0) | 0.1720 | 0.6876 | 1.2498 | 3.2608 | 3.6123 | 3.7565 |
| (0.062, 0, −0.125) | 0.1722 | 0.6878 | 1.2494 | 3.2568 | 3.6212 | 3.7599 |
| (0.062, 0, 0.125) | 0.1678 | 0.6879 | 1.2490 | 3.2574 | 3.6184 | 3.7578 |
| (0.062, 0, −0.25) | 0.1685 | 0.6882 | 1.2482 | 3.2482 | 3.6398 | 3.7656 |
| (0.062, 0, 0.25) | 0.1619 | 0.6883 | 1.2476 | 3.2489 | 3.6357 | 3.7642 |
| (0.062, 0, −0.375) | 0.1626 | 0.6886 | 1.2468 | 3.2404 | 3.6571 | 3.7713 |
| (0.062, 0, 0.375) | 0.1577 | 0.6887 | 1.2463 | 3.2408 | 3.6540 | 3.7720 |
| (0.062, 0, 0.5) | 0.1581 | 0.6888 | 1.2460 | 3.2374 | 3.6629 | 3.7747 |
| (0, 0.083, 0.5) | 0.1615 | 0.6846 | 1.2395 | 3.2068 | 3.6585 | 3.7577 |
| (0.062, 0.083, 0) | 0.1763 | 0.6826 | 1.2436 | 3.2610 | 3.6058 | 3.7465 |
| (0, 0.083, 0) | 0.1745 | 0.6836 | 1.2431 | 3.2289 | 3.6070 | 3.7439 |
| (0.062, 0.083, 0.125) | 0.1742 | 0.6830 | 1.2430 | 3.2585 | 3.6035 | 3.7483 |
| (0.062, 0.083, −0.125) | 0.1742 | 0.6825 | 1.2430 | 3.2564 | 3.6234 | 3.7501 |
| (0, 0.083, 0.125) | 0.1746 | 0.6839 | 1.2427 | 3.2263 | 3.6059 | 3.7445 |
| (0, 0.083, −0.125) | 0.1707 | 0.6835 | 1.2424 | 3.2245 | 3.6241 | 3.7470 |
| (0, 0.083, −0.375) | 0.1613 | 0.6843 | 1.2398 | 3.2090 | 3.6636 | 3.7572 |
| (0.062, 0.083, 0.25) | 0.1690 | 0.6835 | 1.2417 | 3.2508 | 3.6159 | 3.7548 |
| (0.062, 0.083, −0.25) | 0.1689 | 0.6828 | 1.2417 | 3.2480 | 3.6469 | 3.7571 |
| (0, 0.083, 0.25) | 0.1711 | 0.6844 | 1.2415 | 3.2185 | 3.6194 | 3.7486 |
| (0, 0.083, −0.25) | 0.1652 | 0.6838 | 1.2410 | 3.2162 | 3.6486 | 3.7525 |
| (0.062, 0.083, 0.375) | 0.1634 | 0.6837 | 1.2404 | 3.2427 | 3.6362 | 3.7622 |
| (0.062, 0.083, −0.375) | 0.1634 | 0.6833 | 1.2404 | 3.2409 | 3.6604 | 3.7637 |
| (0, 0.083, 0.375) | 0.1657 | 0.6847 | 1.2402 | 3.2106 | 3.6401 | 3.7541 |
| (0.062, 0.083, 0.5) | 0.1610 | 0.6837 | 1.2398 | 3.2388 | 3.6546 | 3.7659 |
| (0.125, 0, 0) | 0.1514 | 0.6846 | 1.2355 | 3.3753 | 3.6289 | 3.7687 |
| (0.125, 0, −0.25) | 0.1529 | 0.6852 | 1.2343 | 3.3624 | 3.6495 | 3.7793 |
| (0.062, −0.083, 0) | 0.1588 | 0.6825 | 1.2332 | 3.2794 | 3.6236 | 3.7495 |
| (0.062, −0.083, −0.125) | 0.1610 | 0.6828 | 1.2331 | 3.2766 | 3.6228 | 3.7510 |
| (0.125, 0, 0.25) | 0.1413 | 0.6855 | 1.2330 | 3.3632 | 3.6488 | 3.7790 |
| (0.062, −0.083, 0.125) | 0.1542 | 0.6825 | 1.2323 | 3.2751 | 3.6384 | 3.7516 |
| (0.062, −0.083, −0.25) | 0.1598 | 0.6833 | 1.2321 | 3.2686 | 3.6347 | 3.7547 |
| (0.125, 0, 0.5) | 0.1432 | 0.6860 | 1.2319 | 3.3518 | 3.6695 | 3.7873 |
| (0.062, −0.083, 0.25) | 0.1499 | 0.6829 | 1.2309 | 3.2667 | 3.6593 | 3.7571 |
| (0.062, −0.083, −0.375) | 0.1559 | 0.6837 | 1.2308 | 3.2606 | 3.6524 | 3.7584 |
| (0.062, −0.083, 0.375) | 0.1487 | 0.6834 | 1.2299 | 3.2594 | 3.6719 | 3.7611 |
| (0.062, −0.083, 0.5) | 0.1513 | 0.6837 | 1.2298 | 3.2569 | 3.6679 | 3.7607 |
| (0, 0.167, 0.5) | 0.1554 | 0.6731 | 1.2057 | 3.2353 | 3.6560 | 3.7307 |
| (0.062, 0.167, 0) | 0.1713 | 0.6704 | 1.2146 | 3.2791 | 3.6044 | 3.7221 |
| (0, 0.167, −0.375) | 0.1534 | 0.6725 | 1.2057 | 3.2362 | 3.6715 | 3.7283 |
| (0.062, 0.167, 0.125) | 0.1715 | 0.6709 | 1.2143 | 3.2780 | 3.5962 | 3.7243 |
| (0.062, 0.167, −0.125) | 0.1680 | 0.6701 | 1.2139 | 3.2742 | 3.6269 | 3.7244 |
| (0.062, 0.167, 0.25) | 0.1688 | 0.6713 | 1.2132 | 3.2715 | 3.6040 | 3.7305 |
| (0.062, 0.167, −0.25) | 0.1634 | 0.6702 | 1.2126 | 3.2667 | 3.6524 | 3.7290 |
| (0.062, 0.167, 0.375) | 0.1644 | 0.6715 | 1.2120 | 3.2641 | 3.6232 | 3.7370 |
| (0.062, 0.167, −0.375) | 0.1604 | 0.6707 | 1.2116 | 3.2609 | 3.6608 | 3.7351 |
| (0.062, 0.167, 0.5) | 0.1609 | 0.6712 | 1.2113 | 3.2598 | 3.6461 | 3.7391 |
| (0.125, 0.167, 0) | 0.1709 | 0.6673 | 1.2112 | 3.3726 | 3.6100 | 3.7299 |
| (0, 0.167, 0.375) | 0.1589 | 0.6733 | 1.2065 | 3.2396 | 3.6321 | 3.7293 |
| (0.125, 0.167, 0.25) | 0.1653 | 0.6683 | 1.2095 | 3.3640 | 3.6102 | 3.7432 |
| (0.125, 0.167, −0.25) | 0.1642 | 0.6673 | 1.2094 | 3.3614 | 3.6479 | 3.7390 |
| (0, 0.167, −0.25) | 0.1543 | 0.6720 | 1.2066 | 3.2418 | 3.6608 | 3.7269 |
| (0, 0.167, 0) | 0.1612 | 0.6721 | 1.2086 | 3.2542 | 3.6113 | 3.7211 |
| (0, 0.167, 0.125) | 0.1629 | 0.6727 | 1.2086 | 3.2532 | 3.6039 | 3.7212 |
| (0, 0.167, −0.125) | 0.1576 | 0.6718 | 1.2078 | 3.2493 | 3.6336 | 3.7241 |
| (0, 0.167, 0.25) | 0.1619 | 0.6732 | 1.2077 | 3.2469 | 3.6124 | 3.7249 |
| (0.125, 0.167, 0.5) | 0.1582 | 0.6682 | 1.2077 | 3.3538 | 3.6445 | 3.7533 |
| (0.062, −0.167, −0.125) | 0.1441 | 0.6725 | 1.1944 | 3.3093 | 3.6276 | 3.7302 |
| (0.062, −0.167, 0) | 0.1417 | 0.6720 | 1.1941 | 3.3102 | 3.6349 | 3.7310 |
| (0.062, −0.167, −0.25) | 0.1450 | 0.6732 | 1.1938 | 3.3032 | 3.6340 | 3.7321 |
| (0.062, −0.167, 0.125) | 0.1391 | 0.6719 | 1.1931 | 3.3055 | 3.6544 | 3.7346 |
| (0.062, −0.167, −0.375) | 0.1439 | 0.6735 | 1.1927 | 3.2960 | 3.6505 | 3.7342 |
| (0.062, −0.167, 0.25) | 0.1380 | 0.6723 | 1.1920 | 3.2982 | 3.6766 | 3.7376 |
| (0.062, −0.167, 0.5) | 0.1415 | 0.6734 | 1.1917 | 3.2918 | 3.6711 | 3.7345 |
| (0.062, −0.167, 0.375) | 0.1390 | 0.6729 | 1.1914 | 3.2927 | 3.6847 | 3.7351 |
| (0.25, 0, −0.25) | 0.1092 | 0.6782 | 1.1832 | 3.5852 | 3.7276 | 3.7744 |
| (0.25, 0, 0) | 0.1001 | 0.6775 | 1.1826 | 3.5784 | 3.7526 | 3.7707 |
| (0.25, 0, 0.5) | 0.1104 | 0.6794 | 1.1807 | 3.6043 | 3.7011 | 3.7813 |
| (0.25, 0, 0.25) | 0.1017 | 0.6787 | 1.1801 | 3.5934 | 3.7245 | 3.7824 |
| (0, 0.25, −0.375) | 0.1453 | 0.6642 | 1.1512 | 3.2723 | 3.6691 | 3.7055 |
| (0, 0.25, 0.5) | 0.1466 | 0.6649 | 1.1516 | 3.2731 | 3.6530 | 3.7051 |
| (0.25, 0.167, 0) | 0.1566 | 0.6603 | 1.1768 | 3.5325 | 3.7091 | 3.7844 |
| (0.25, 0.167, −0.25) | 0.1572 | 0.6608 | 1.1756 | 3.5572 | 3.6992 | 3.7777 |
| (0, 0.25, −0.25) | 0.1445 | 0.6636 | 1.1516 | 3.2755 | 3.6608 | 3.7044 |
| (0.25, 0.167, 0.25) | 0.1497 | 0.6617 | 1.1746 | 3.5436 | 3.6918 | 3.8035 |
| (0.25, 0.167, 0.5) | 0.1504 | 0.6621 | 1.1734 | 3.5727 | 3.6772 | 3.7973 |
| (0, 0.25, 0.375) | 0.1477 | 0.6653 | 1.1525 | 3.2775 | 3.6297 | 3.7029 |
| (0.125, −0.167, −0.25) | 0.1237 | 0.6717 | 1.1727 | 3.4317 | 3.6550 | 3.7504 |
| (0.125, −0.167, 0) | 0.1200 | 0.6705 | 1.1721 | 3.4374 | 3.6625 | 3.7569 |
| (0.125, −0.167, 0.5) | 0.1242 | 0.6724 | 1.1708 | 3.4208 | 3.6818 | 3.7446 |
| (0.125, −0.167, 0.25) | 0.1207 | 0.6712 | 1.1702 | 3.4262 | 3.6911 | 3.7584 |
| (0, 0.25, −0.125) | 0.1448 | 0.6634 | 1.1526 | 3.2810 | 3.6372 | 3.7013 |
| (0, 0.25, 0.25) | 0.1481 | 0.6651 | 1.1534 | 3.2833 | 3.6124 | 3.6991 |
| (0, 0.25, 0) | 0.1460 | 0.6638 | 1.1535 | 3.2858 | 3.6162 | 3.6980 |
| (0.062, 0.25, 0.125) | 0.1622 | 0.6608 | 1.1641 | 3.3089 | 3.5960 | 3.6969 |
| (0.062, 0.25, 0) | 0.1609 | 0.6601 | 1.1640 | 3.3082 | 3.6069 | 3.6959 |
| (0, 0.25, 0.125) | 0.1474 | 0.6645 | 1.1538 | 3.2868 | 3.6070 | 3.6969 |
| (0.062, 0.25, 0.25) | 0.1620 | 0.6613 | 1.1635 | 3.3047 | 3.6000 | 3.7016 |
| (0.062, 0.25, −0.125) | 0.1586 | 0.6596 | 1.1632 | 3.3032 | 3.6297 | 3.6984 |
| (0.062, 0.25, 0.375) | 0.1604 | 0.6613 | 1.1624 | 3.2986 | 3.6165 | 3.7076 |
| (0.062, 0.25, −0.25) | 0.1569 | 0.6596 | 1.1622 | 3.2972 | 3.6526 | 3.7026 |
| (0.062, 0.25, 0.5) | 0.1583 | 0.6608 | 1.1616 | 3.2940 | 3.6392 | 3.7108 |
| (0.062, 0.25, −0.375) | 0.1568 | 0.6601 | 1.1615 | 3.2935 | 3.6565 | 3.7084 |
| (0, 0.333, −0.25) | 0.1380 | 0.6669 | 1.0848 | 3.3073 | 3.6407 | 3.7020 |
| (0, 0.333, 0.5) | 0.1379 | 0.6684 | 1.0858 | 3.3091 | 3.6422 | 3.6971 |
| (0, 0.333, 0) | 0.1362 | 0.6669 | 1.0860 | 3.3137 | 3.6134 | 3.6932 |
| (0, 0.333, 0.25) | 0.1362 | 0.6683 | 1.0870 | 3.3157 | 3.6133 | 3.6890 |
| (0.375, 0, −0.25) | 0.1116 | 0.6777 | 1.1246 | 3.4959 | 3.6214 | 3.7312 |
| (0.375, 0, 0.5) | 0.1175 | 0.6789 | 1.1242 | 3.5060 | 3.6077 | 3.7352 |
| (0.375, 0, 0) | 0.1106 | 0.6771 | 1.1219 | 3.5098 | 3.6256 | 3.7274 |
| (0.375, 0, 0.25) | 0.1164 | 0.6784 | 1.1215 | 3.5222 | 3.6104 | 3.7300 |
| (0.375, 0.167, −0.25) | 0.1754 | 0.6596 | 1.1212 | 3.4997 | 3.6825 | 3.7353 |
| (0.375, 0.167, 0) | 0.1712 | 0.6589 | 1.1206 | 3.4969 | 3.6796 | 3.7450 |
| (0.375, 0.167, 0.5) | 0.1750 | 0.6612 | 1.1190 | 3.5416 | 3.6374 | 3.7501 |
| (0.25, −0.167, −0.25) | 0.1138 | 0.6695 | 1.1187 | 3.6276 | 3.6764 | 3.7446 |
| (0.25, −0.167, 0.5) | 0.1164 | 0.6709 | 1.1185 | 3.6128 | 3.6921 | 3.7280 |
| (0.375, 0.167, 0.25) | 0.1707 | 0.6605 | 1.1185 | 3.5383 | 3.6354 | 3.7574 |
| (0.25, −0.167, 0) | 0.1160 | 0.6687 | 1.1164 | 3.6322 | 3.6929 | 3.7559 |
| (0.25, −0.167, 0.25) | 0.1186 | 0.6701 | 1.1161 | 3.6205 | 3.7029 | 3.7425 |
| (0, 0.5, 0) | 0.1327 | 0.6901 | 0.9978 | 3.3376 | 3.5986 | 3.7046 |
| (0, 0.5, 0.25) | 0.1313 | 0.6907 | 0.9992 | 3.3399 | 3.6082 | 3.6958 |
| (0, 0.5, 0.5) | 0.1299 | 0.6913 | 1.0007 | 3.3422 | 3.6195 | 3.6881 |
| (0.125, 0.333, 0) | 0.1691 | 0.6533 | 1.1059 | 3.4255 | 3.6062 | 3.6921 |
| (0.125, 0.333, 0.25) | 0.1708 | 0.6545 | 1.1059 | 3.4247 | 3.5980 | 3.6903 |
| (0.125, 0.333, 0.5) | 0.1703 | 0.6541 | 1.1043 | 3.4166 | 3.6229 | 3.7017 |
| (0.125, 0.333, −0.25) | 0.1686 | 0.6529 | 1.1043 | 3.4171 | 3.6328 | 3.7056 |
| (0.25, 0.333, 0) | 0.2085 | 0.6399 | 1.0996 | 3.5573 | 3.6556 | 3.7432 |
| (0.5, 0, 0.5) | 0.1381 | 0.6813 | 1.0993 | 3.4267 | 3.5464 | 3.7456 |
| (0.25, 0.333, 0.25) | 0.2089 | 0.6411 | 1.0990 | 3.5502 | 3.6515 | 3.7446 |
| (0.25, 0.333, −0.25) | 0.2067 | 0.6405 | 1.0980 | 3.5993 | 3.6462 | 3.7160 |
| (0.25, 0.333, 0.5) | 0.2071 | 0.6416 | 1.0974 | 3.5899 | 3.6398 | 3.7231 |
| (0.5, 0, 0.25) | 0.1370 | 0.6807 | 1.0968 | 3.4323 | 3.5588 | 3.7359 |
| (0.5, 0, 0) | 0.1360 | 0.6801 | 1.0944 | 3.4374 | 3.5715 | 3.7276 |
| (0.375, −0.167, 0.5) | 0.1674 | 0.6721 | 1.0785 | 3.4579 | 3.6196 | 3.7585 |
| (0.5, 0.167, −0.25) | 0.1971 | 0.6670 | 1.0784 | 3.4262 | 3.5936 | 3.7441 |
| (0.5, 0.167, 0.5) | 0.1983 | 0.6681 | 1.0783 | 3.4428 | 3.5752 | 3.7597 |
| (0.375, −0.167, 0.25) | 0.1686 | 0.6716 | 1.0763 | 3.4615 | 3.6288 | 3.7515 |
| (0.375, −0.167, −0.25) | 0.1678 | 0.6710 | 1.0762 | 3.4764 | 3.6274 | 3.7386 |
| (0.5, 0.167, 0) | 0.1958 | 0.6663 | 1.0757 | 3.4434 | 3.5940 | 3.7391 |
| (0.5, 0.167, 0.25) | 0.1969 | 0.6674 | 1.0756 | 3.4636 | 3.5732 | 3.7494 |
| (0.375, −0.167, 0) | 0.1689 | 0.6705 | 1.0740 | 3.4796 | 3.6364 | 3.7332 |
| (0.375, 0.333, 0) | 0.2526 | 0.6353 | 1.0690 | 3.5209 | 3.6475 | 3.7715 |
| (0.375, 0.333, −0.25) | 0.2519 | 0.6369 | 1.0681 | 3.5373 | 3.6692 | 3.7462 |
| (0.375, 0.333, 0.25) | 0.2514 | 0.6372 | 1.0680 | 3.5517 | 3.6277 | 3.7416 |
| (0.375, 0.333, 0.5) | 0.2507 | 0.6388 | 1.0670 | 3.5686 | 3.6627 | 3.7013 |
| (0.125, −0.333, 0.5) | 0.1295 | 0.6716 | 1.0537 | 3.4810 | 3.6431 | 3.7226 |
| (0.125, −0.333, −0.25) | 0.1300 | 0.6705 | 1.0533 | 3.4824 | 3.6367 | 3.7309 |
| (0.125, −0.333, 0.25) | 0.1320 | 0.6707 | 1.0516 | 3.4758 | 3.6426 | 3.7518 |
| (0.125, −0.333, 0) | 0.1324 | 0.6696 | 1.0513 | 3.4771 | 3.6369 | 3.7596 |
| (0.5, 0.333, −0.25) | 0.2811 | 0.6446 | 1.0336 | 3.4738 | 3.6287 | 3.7581 |
| (0.5, 0.333, 0) | 0.2812 | 0.6431 | 1.0327 | 3.4800 | 3.6179 | 3.7782 |
| (0.5, 0.333, 0.5) | 0.2804 | 0.6467 | 1.0324 | 3.4958 | 3.6158 | 3.7665 |
| (0.5, 0.333, 0.25) | 0.2805 | 0.6452 | 1.0316 | 3.5083 | 3.5982 | 3.7809 |
| (0.25, −0.333, 0.5) | 0.1849 | 0.6662 | 1.0250 | 3.5375 | 3.6846 | 3.7951 |
| (0.25, −0.333, 0.25) | 0.1854 | 0.6657 | 1.0235 | 3.5295 | 3.7284 | 3.7775 |
| (0.25, −0.333, −0.25) | 0.1873 | 0.6651 | 1.0228 | 3.5608 | 3.6720 | 3.7910 |
| (0.25, −0.333, 0) | 0.1878 | 0.6646 | 1.0212 | 3.5498 | 3.7159 | 3.7698 |
| (0.375, −0.333, 0.25) | 0.2577 | 0.6567 | 1.0156 | 3.4541 | 3.6641 | 3.7861 |
| (0.375, −0.333, 0.5) | 0.2580 | 0.6579 | 1.0155 | 3.4629 | 3.6539 | 3.7931 |
| (0.375, −0.333, 0) | 0.2588 | 0.6558 | 1.0130 | 3.4733 | 3.6630 | 3.7613 |
| (0.375, −0.333, −0.25) | 0.2591 | 0.6571 | 1.0129 | 3.4828 | 3.6586 | 3.7502 |
| (0.25, 0.5, 0.25) | 0.2285 | 0.6583 | 1.0084 | 3.5242 | 3.6953 | 3.7495 |
| (0.25, 0.5, 0.5) | 0.2303 | 0.6592 | 1.0074 | 3.5480 | 3.6607 | 3.7411 |
| (0.375, 0.5, 0.25) | 0.2884 | 0.6460 | 1.0073 | 3.5176 | 3.6537 | 3.7294 |
| (0.25, 0.5, 0) | 0.2287 | 0.6573 | 1.0068 | 3.5373 | 3.7147 | 3.7498 |
| (0.375, 0.5, 0) | 0.2887 | 0.6446 | 1.0065 | 3.5239 | 3.6350 | 3.7996 |

BoltzTraP2 returned 1.2545 eV for the valence band's top and 3.1962 eV for the conduction band's bottom. Their difference is a gap of 1.942 eV, against 1.900 eV in the run that relaxed the cell, which had rVV10 and other settings. A semilocal gap is too narrow, and a hybrid functional widens it by mixing in exact exchange. In separate runs in our DFT code, the dielectric-dependent hybrid of r²SCAN made this state's gap 1.356 eV wider than r²SCAN did, so for transport the two sides were moved that much further apart. That matters only for carriers that heat excites across it, and leaves the masses as they are.

A series can swing between its points, so 28 further k-points beside the edges were calculated and kept out of the fit:

| k | V1 calculated | V1 fitted | C1 calculated | C1 fitted |
| --- | --- | --- | --- | --- |
| (0.004, −0.012, −0.011) | 1.2542 | 1.2542 | 3.2197 | 3.2197 |
| (−0.02, −0.009, 0.028) | 1.2541 | 1.2541 | 3.2230 | 3.2229 |
| (−0.012, 0.032, −0.071) | 1.2521 | 1.2521 | 3.2216 | 3.2215 |
| (−0.051, 0.059, 0.057) | 1.2427 | 1.2427 | 3.2569 | 3.2567 |
| (0.004, −0.012, 0.239) | 1.2524 | 1.2524 | 3.2083 | 3.2083 |
| (−0.02, −0.009, 0.278) | 1.2519 | 1.2519 | 3.2089 | 3.2089 |
| (−0.012, 0.032, 0.179) | 1.2514 | 1.2513 | 3.2164 | 3.2163 |
| (−0.051, 0.059, 0.307) | 1.2407 | 1.2407 | 3.2421 | 3.2420 |
| (0.004, −0.012, 0.489) | 1.2505 | 1.2504 | 3.1966 | 3.1967 |
| (−0.02, −0.009, −0.472) | 1.2503 | 1.2503 | 3.2003 | 3.2004 |
| (−0.012, 0.032, 0.429) | 1.2488 | 1.2488 | 3.2012 | 3.2012 |
| (−0.051, 0.059, −0.443) | 1.2390 | 1.2390 | 3.2350 | 3.2350 |
| (0.004, 0.155, 0.489) | 1.2124 | 1.2124 | 3.2299 | 3.2299 |
| (−0.02, 0.158, −0.472) | 1.2067 | 1.2067 | 3.2403 | 3.2402 |
| (−0.012, 0.199, 0.429) | 1.1852 | 1.1852 | 3.2561 | 3.2561 |
| (−0.051, 0.226, −0.443) | 1.1563 | 1.1563 | 3.3027 | 3.3039 |
| (0.004, 0.155, −0.261) | 1.2133 | 1.2133 | 3.2361 | 3.2361 |
| (−0.02, 0.158, −0.222) | 1.2079 | 1.2079 | 3.2491 | 3.2490 |
| (−0.012, 0.199, −0.321) | 1.1848 | 1.1847 | 3.2560 | 3.2560 |
| (−0.051, 0.226, −0.193) | 1.1567 | 1.1567 | 3.3093 | 3.3102 |
| (0.129, −0.012, −0.011) | 1.2327 | 1.2327 | 3.3867 | 3.3862 |
| (0.105, −0.009, 0.028) | 1.2398 | 1.2399 | 3.3348 | 3.3363 |
| (0.113, 0.032, −0.071) | 1.2409 | 1.2408 | 3.3413 | 3.3418 |
| (0.074, 0.059, 0.057) | 1.2464 | 1.2464 | 3.2733 | 3.2735 |
| (0.129, −0.012, −0.261) | 1.2315 | 1.2315 | 3.3733 | 3.3732 |
| (0.105, −0.009, −0.222) | 1.2390 | 1.2390 | 3.3242 | 3.3248 |
| (0.113, 0.032, −0.321) | 1.2386 | 1.2386 | 3.3252 | 3.3253 |
| (0.074, 0.059, −0.193) | 1.2454 | 1.2454 | 3.2646 | 3.2647 |

Over all the bands, weighted by how near each level is to its edge, the root mean square miss is 0.3 meV. The series doesn't overshoot the calculated edges.

### Valleys and band edges

A valley is a minimum of a band's distance from the gap. Minima with a barrier of under 15 meV between them count as one valley, which is placed at a point of symmetry if it holds one, and its depth is that of its lowest point. These lie within 0.3 eV of their edge. Copies are those that symmetry makes, less any that are joined in that way, and more copies or bands hold more carriers at the same energy.

| Carriers | k | Depth (eV) | Copies | Bands |
| --- | --- | --- | --- | --- |
| holes | (0, 0, 0) | 0.000 | 1 | 1 |
| electrons | (0, 0, 0.5) | 0.000 | 1 | 1 |
| electrons | (0.5, 0, 0.5) | 0.222 | 1 | 1 |

The highest valence band is 0.26 eV wide among the calculated points, and the lowest conduction band 0.44 eV.

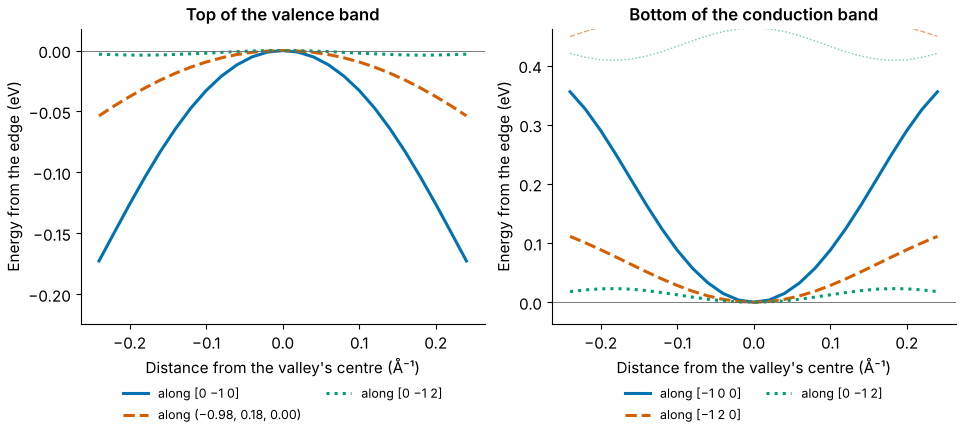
The interpolated bands of Rb9Ca5Sn4H27 (S12) near each edge, in r²SCAN, along the three principal axes of that side's conductivity. Thick lines are the band at the edge, and thin ones any of the next three that come into view. The two panels have their own scales.

The band at the holes' edge, in eV from that edge, through k = (0, 0, 0):

| Distance (Å⁻¹) | Along [0 −1 0] | Along (−0.98, 0.18, 0.00) | Along [0 −1 2] |
| --- | --- | --- | --- |
| −0.24 | −0.1727 | −0.0536 | −0.0030 |
| −0.22 | −0.1493 | −0.0454 | −0.0034 |
| −0.20 | −0.1261 | −0.0378 | −0.0037 |
| −0.18 | −0.1039 | −0.0307 | −0.0038 |
| −0.16 | −0.0830 | −0.0243 | −0.0036 |
| −0.14 | −0.0641 | −0.0186 | −0.0032 |
| −0.12 | −0.0472 | −0.0136 | −0.0027 |
| −0.10 | −0.0328 | −0.0094 | −0.0022 |
| −0.08 | −0.0210 | −0.0060 | −0.0015 |
| −0.06 | −0.0118 | −0.0033 | −0.0009 |
| −0.04 | −0.0052 | −0.0015 | −0.0004 |
| −0.02 | −0.0013 | −0.0004 | −0.0001 |
| 0.00 | 0.0000 | 0.0000 | 0.0000 |
| 0.02 | −0.0013 | −0.0004 | −0.0001 |
| 0.04 | −0.0052 | −0.0015 | −0.0004 |
| 0.06 | −0.0118 | −0.0033 | −0.0009 |
| 0.08 | −0.0210 | −0.0060 | −0.0015 |
| 0.10 | −0.0328 | −0.0094 | −0.0022 |
| 0.12 | −0.0472 | −0.0136 | −0.0027 |
| 0.14 | −0.0641 | −0.0186 | −0.0032 |
| 0.16 | −0.0830 | −0.0243 | −0.0036 |
| 0.18 | −0.1039 | −0.0307 | −0.0038 |
| 0.20 | −0.1261 | −0.0378 | −0.0037 |
| 0.22 | −0.1493 | −0.0454 | −0.0034 |
| 0.24 | −0.1727 | −0.0536 | −0.0030 |

Its rise is its mean move away from the gap at ±0.04 Å⁻¹, and a parabola has m/mₑ = 3.81 eV Å² × k² over that rise. These masses are the fitted series' at this one point, and the next section's average over all the warm carriers.

| Along | Rise (meV) | Mass (mₑ) |
| --- | --- | --- |
| [0 −1 0] | 5.20 | 1.2 |
| (−0.98, 0.18, 0.00) | 1.50 | 4.1 |
| [0 −1 2] | 0.40 | 15 |

The band at the electrons' edge, in eV from that edge, through k = (0, 0, 0.5):

| Distance (Å⁻¹) | Along [−1 0 0] | Along [−1 2 0] | Along [0 −1 2] |
| --- | --- | --- | --- |
| −0.24 | 0.3557 | 0.1113 | 0.0179 |
| −0.22 | 0.3263 | 0.1004 | 0.0208 |
| −0.20 | 0.2902 | 0.0887 | 0.0226 |
| −0.18 | 0.2496 | 0.0764 | 0.0230 |
| −0.16 | 0.2067 | 0.0638 | 0.0220 |
| −0.14 | 0.1640 | 0.0513 | 0.0196 |
| −0.12 | 0.1239 | 0.0393 | 0.0163 |
| −0.10 | 0.0880 | 0.0283 | 0.0125 |
| −0.08 | 0.0574 | 0.0186 | 0.0086 |
| −0.06 | 0.0328 | 0.0107 | 0.0051 |
| −0.04 | 0.0147 | 0.0048 | 0.0023 |
| −0.02 | 0.0037 | 0.0012 | 0.0006 |
| 0.00 | 0.0000 | 0.0000 | 0.0000 |
| 0.02 | 0.0037 | 0.0012 | 0.0006 |
| 0.04 | 0.0147 | 0.0048 | 0.0023 |
| 0.06 | 0.0328 | 0.0107 | 0.0051 |
| 0.08 | 0.0574 | 0.0186 | 0.0086 |
| 0.10 | 0.0880 | 0.0283 | 0.0125 |
| 0.12 | 0.1239 | 0.0393 | 0.0163 |
| 0.14 | 0.1640 | 0.0513 | 0.0196 |
| 0.16 | 0.2067 | 0.0638 | 0.0220 |
| 0.18 | 0.2496 | 0.0764 | 0.0230 |
| 0.20 | 0.2902 | 0.0887 | 0.0226 |
| 0.22 | 0.3263 | 0.1004 | 0.0208 |
| 0.24 | 0.3557 | 0.1113 | 0.0179 |

Its rises and masses are found in the same way.

| Along | Rise (meV) | Mass (mₑ) |
| --- | --- | --- |
| [−1 0 0] | 14.70 | 0.41 |
| [−1 2 0] | 4.80 | 1.3 |
| [0 −1 2] | 2.30 | 2.7 |

### Effective masses

The mass that counts for conduction averages over every valley and band that the carriers occupy. With one time τ between collisions, σ = ne²τ/m, so the calculated σ/τ and n give the tensor 1/m without any knowledge of τ.

For holes at 300 K, BoltzTraP2 returned these densities and conductivities, with σ/τ in 10¹⁶ S/(m s):

| Fermi level into the band (eV) | Holes per cm³ | xx | xy | xz | yy | yz | zz |
| --- | --- | --- | --- | --- | --- | --- | --- |
| −0.240 | 1.23×10¹⁶ | 0.0082 | 0.0035 | 0.0000 | 0.0273 | 0.0001 | 0.0001 |
| −0.220 | 2.66×10¹⁶ | 0.0179 | 0.0076 | 0.0000 | 0.0593 | 0.0002 | 0.0002 |
| −0.200 | 5.77×10¹⁶ | 0.0387 | 0.0166 | 0.0001 | 0.1284 | 0.0005 | 0.0004 |
| −0.180 | 1.25×10¹⁷ | 0.0839 | 0.0359 | 0.0002 | 0.2784 | 0.0010 | 0.0009 |
| −0.160 | 2.71×10¹⁷ | 0.1818 | 0.0778 | 0.0005 | 0.6031 | 0.0021 | 0.0019 |
| −0.140 | 5.87×10¹⁷ | 0.3937 | 0.1684 | 0.0010 | 1.3057 | 0.0046 | 0.0040 |
| −0.120 | 1.27×10¹⁸ | 0.8512 | 0.3642 | 0.0022 | 2.8234 | 0.0100 | 0.0087 |
| −0.100 | 2.74×10¹⁸ | 1.8350 | 0.7856 | 0.0046 | 6.0877 | 0.0216 | 0.0187 |
| −0.080 | 5.87×10¹⁸ | 3.9310 | 1.6850 | 0.0099 | 13.0473 | 0.0463 | 0.0396 |
| −0.060 | 1.24×10¹⁹ | 8.3119 | 3.5720 | 0.0208 | 27.6149 | 0.0977 | 0.0818 |
| −0.040 | 2.57×10¹⁹ | 17.1248 | 7.3979 | 0.0423 | 57.0094 | 0.2012 | 0.1611 |
| −0.020 | 5.10×10¹⁹ | 33.6421 | 14.6865 | 0.0816 | 112.4540 | 0.3948 | 0.2913 |
| 0.000 | 9.43×10¹⁹ | 61.2492 | 27.2692 | 0.1448 | 206.3280 | 0.7187 | 0.4637 |

Between those rows, the 1.0×10¹⁷ holes per cm³ of a net doping of 10¹⁷ have this σ/τ, in the same unit:

```
    0.0671     0.0287     0.0002
    0.0287     0.2225     0.0008
    0.0002     0.0008     0.0007
```

Dividing by ne²/mₑ = 0.2818, also in that unit, gives 1/m in 1/mₑ:

```
    0.238     0.102     0.001
    0.102     0.789     0.003
    0.001     0.003     0.002
```

Its principal masses are 1.2 along [0 1 0], 4.5 along (0.98, −0.18, 0.00) and over 30 along [0 −1 2]. The conductivity mass of grains side by side is their harmonic mean, 2.91 mₑ. The Fermi level lies 0.186 eV from the edge, inside the gap, where one parabolic band of free electrons would hold 1.90×10¹⁶ per cm³. The density-of-states mass is therefore (1.00×10¹⁷/1.90×10¹⁶)^(2/3) = 3.03 mₑ.

With four different tenths of the k-points left out of the fit, though never the two at the edges, the conductivity mass is 2.912, 2.913, 2.913 and 2.913. Its largest change, 7.3×10⁻⁴ mₑ, is taken as the error from the sampling.

For electrons at 300 K, BoltzTraP2 returned these densities and conductivities, with σ/τ in 10¹⁶ S/(m s):

| Fermi level into the band (eV) | Electrons per cm³ | xx | xy | xz | yy | yz | zz |
| --- | --- | --- | --- | --- | --- | --- | --- |
| −0.210 | 1.01×10¹⁶ | 0.0666 | −0.0020 | −0.0001 | 0.0169 | 0.0003 | 0.0024 |
| −0.190 | 2.20×10¹⁶ | 0.1445 | −0.0043 | −0.0003 | 0.0366 | 0.0006 | 0.0052 |
| −0.170 | 4.76×10¹⁶ | 0.3131 | −0.0093 | −0.0006 | 0.0793 | 0.0012 | 0.0112 |
| −0.150 | 1.03×10¹⁷ | 0.6783 | −0.0201 | −0.0014 | 0.1717 | 0.0026 | 0.0242 |
| −0.130 | 2.23×10¹⁷ | 1.4685 | −0.0435 | −0.0030 | 0.3717 | 0.0056 | 0.0524 |
| −0.110 | 4.82×10¹⁷ | 3.1745 | −0.0941 | −0.0065 | 0.8031 | 0.0121 | 0.1129 |
| −0.090 | 1.04×10¹⁸ | 6.8409 | −0.2028 | −0.0139 | 1.7291 | 0.0259 | 0.2421 |
| −0.070 | 2.23×10¹⁸ | 14.6440 | −0.4344 | −0.0294 | 3.6940 | 0.0548 | 0.5121 |
| −0.050 | 4.70×10¹⁸ | 30.9230 | −0.9184 | −0.0611 | 7.7680 | 0.1126 | 1.0555 |
| −0.030 | 9.68×10¹⁸ | 63.5908 | −1.8925 | −0.1211 | 15.8400 | 0.2194 | 2.0681 |
| −0.010 | 1.90×10¹⁹ | 124.8080 | −3.7256 | −0.2220 | 30.5900 | 0.3891 | 3.7135 |
| +0.010 | 3.49×10¹⁹ | 228.2520 | −6.8304 | −0.3616 | 54.3713 | 0.6001 | 5.8725 |
| +0.030 | 5.88×10¹⁹ | 382.1770 | −11.4136 | −0.5090 | 86.9846 | 0.7813 | 8.0170 |
| +0.050 | 9.07×10¹⁹ | 584.5950 | −17.2348 | −0.6164 | 124.5160 | 0.8570 | 9.5897 |

Between those rows, the 1.0×10¹⁷ electrons per cm³ of a net doping of 10¹⁷ have this σ/τ, in the same unit:

```
    0.6581    -0.0195    -0.0013
   -0.0195     0.1666     0.0025
   -0.0013     0.0025     0.0235
```

Dividing by ne²/mₑ = 0.2818, also in that unit, gives 1/m in 1/mₑ:

```
    2.335    -0.069    -0.005
   -0.069     0.591     0.009
   -0.005     0.009     0.083
```

Its principal masses are 0.43 along [1 0 0], 1.7 along [−1 2 0] and 12 along [0 −1 2]. The conductivity mass of grains side by side is their harmonic mean, 0.997 mₑ. The Fermi level lies 0.151 eV from the edge, inside the gap, where one parabolic band of free electrons would hold 7.35×10¹⁶ per cm³. The density-of-states mass is therefore (1.00×10¹⁷/7.35×10¹⁶)^(2/3) = 1.23 mₑ.

With four different tenths of the k-points left out of the fit, though never the two at the edges, the conductivity mass is 0.9961, 0.9963, 0.9951 and 0.9964. Its largest change, 0.0016 mₑ, is taken as the error from the sampling. BoltzTraP2's four fits and sums, for both carriers, took 10 s on 4 CPUs (AMD EPYC).

Hotter carriers reach further from the edge, where a band is no longer a parabola and other valleys begin:

| Carriers | T (K) | Lightest | Middle | Heaviest | Conductivity mass | Density-of-states mass |
| --- | --- | --- | --- | --- | --- | --- |
| holes | 300 | 1.24 | 4.55 | over 30 | 2.91 | 3.03 |
| holes | 600 | 1.48 | 6.35 | over 30 | 3.60 | 2.60 |
| holes | 900 | 1.87 | 9.01 | over 30 | 4.65 | 2.38 |
| electrons | 300 | 0.428 | 1.70 | 12.0 | 0.997 | 1.23 |
| electrons | 600 | 0.478 | 2.53 | 25.2 | 1.19 | 1.21 |
| electrons | 900 | 0.614 | 3.78 | over 30 | 1.56 | 1.27 |

### The undoped crystal

A band holds carriers as N = 2(m kT/2πħ²)^(3/2) levels at its edge would, with m the density-of-states mass above. Heat then excites nᵢ = √(N_c N_v) exp(−E_g/2kT) of each kind. The gap is 1.942 + 1.356 = 3.298 eV, with the correction from the dielectric-dependent hybrid of r²SCAN, and is kept at its value for atoms at rest.

| T (K) | N_c (per cm³) | N_v (per cm³) | E_g/2kT | nᵢ (per cm³) | Fermi level above the valence top (eV) |
| --- | --- | --- | --- | --- | --- |
| 300 | 3.42×10¹⁹ | 1.32×10²⁰ | 63.78 | 1.34×10⁻⁸ | 1.666 |
| 600 | 9.47×10¹⁹ | 2.98×10²⁰ | 31.89 | 2.37×10⁶ | 1.679 |
| 900 | 1.87×10²⁰ | 4.78×10²⁰ | 21.26 | 1.75×10¹¹ | 1.685 |

### The Hall effect

With one kind of carrier alone, a Hall measurement gives n/r in place of the carriers' density n. With one time between collisions, the factor r is 1 for a single parabolic band, and departs from it where bands are warped or where light and heavy carriers conduct together. The sums were taken on a mesh of 99×63×33. For each carrier, S is the sum of v²(−∂f/∂E) along an axis, in 1/mₑ, and A is that of the slopes times the band's curvature in the plane of two axes, in 1/mₑ². For a field along axis 3, r₃ = A₁₂/(S₁S₂), and likewise for the others. None is given where the carriers would have to move along an axis with a mass over 3, since they would hop. A time that changes with energy would raise r. The fit and these sums took 5 s on 16 CPUs (AMD EPYC).

For electrons, axes 1, 2 and 3 lie along [−1 0 0], [−1 2 0] and [0 −1 2].

| T (K) | Per cm³ | S₁ | S₂ | S₃ | A₂₃ | A₁₃ | A₁₂ | r₃ |
| --- | --- | --- | --- | --- | --- | --- | --- | --- |
| 300 | 10¹⁷ | 2.337 | 0.5885 | 0.08322 | 0.05781 | 0.1923 | 1.369 | 1.00 |
| 300 | 10¹⁹ | 2.333 | 0.5775 | 0.07541 | 0.05182 | 0.1732 | 1.339 | 0.99 |
| 300 | 10²⁰ | 2.285 | 0.4737 | 0.03507 | 0.02176 | 0.07478 | 1.058 | 0.98 |
| 600 | 10¹⁷ | 2.093 | 0.3958 | 0.03967 | 0.02347 | 0.07765 | 0.8369 | 1.01 |
| 600 | 10¹⁹ | 2.083 | 0.3885 | 0.03809 | 0.02222 | 0.07347 | 0.8169 | 1.01 |
| 600 | 10²⁰ | 1.990 | 0.3258 | 0.02824 | 0.01417 | 0.04597 | 0.6428 | 0.99 |
| 900 | 10¹⁷ | 1.628 | 0.2648 | 0.03127 | 0.01214 | 0.03628 | 0.4741 | 1.10 |
| 900 | 10¹⁹ | 1.618 | 0.2610 | 0.03090 | 0.01176 | 0.03490 | 0.4636 | 1.10 |
| 900 | 10²⁰ | 1.518 | 0.2295 | 0.02859 | 0.008966 | 0.02473 | 0.3757 | 1.08 |

### Limits

A mass's error bar is its largest change when a tenth of the k-points is left out of the fit. That covers the sampling alone, and not the functional or the model. Along (0.98, −0.18, 0.00) and [0 −1 2] the holes' mass is over 3, so their motion that way would be by hopping, and band transport's values along it aren't to be believed. Along [0 −1 2] the electrons' mass is over 3, so their motion that way would be by hopping, and band transport's values along it aren't to be believed. Spin–orbit coupling is left out of S12, though heavy elements make up much of a band edge in the run that relaxed the cell, so that side's mass is uncertain. No Boltzmann mobility is given. It would need the static permittivity and the elastic constants of this cell from DFT. Whether the crystal can be doped is a question for its defects.

## Thermoelectric transport in Rb9Ca5Sn4H27 (S12)

The bands are VASP's, in r²SCAN, with a Hubbard U where the polymorph has one.

The values are those of state S12, which stands for the polymorph. The bands, and any rates of scattering, are those of the calculation of the carriers.

### From the bands alone

The Seebeck coefficient S is the mean entropy that a carrier takes with it, over its charge. It depends on how the time between collisions changes with energy, and not on its size, so with few carriers, all of one kind, the bands nearly settle it. Rigid bands are filled to each doping. Two simple models show how much it hangs on the scattering: one time for all carriers, and a rate in proportion to the density of states, as sound waves give. σ/τ is the conductivity for each second of that one time. A mean S is tr(σS)/tr σ, in which each direction counts by its conductivity, so off-diagonal terms can put it outside the three entries shown. The second model's rate can turn the sign of S, which is that model's doing and no prediction. Where heat excites about as many carriers as the doping gives, electrons and holes cancel in S, which then hangs on the gap and on the ratio of their times.

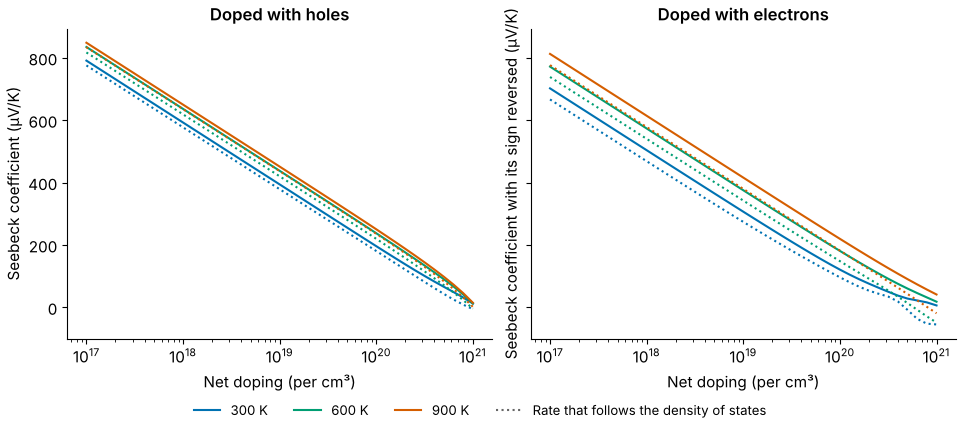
The Seebeck coefficient of Rb9Ca5Sn4H27 (S12) from its bands alone, for grains side by side. Solid lines give every carrier the same time between collisions, and dotted ones a rate of scattering in proportion to the density of states.

With holes, BoltzTraP2's sums give the following, with S in μV/K:

| T (K) | Net doping per cm³ | Fermi level into the band (eV) | S xx | S yy | S zz | Mean S | Mean S in the second model | σ/τ (S/(m s)) |
| --- | --- | --- | --- | --- | --- | --- | --- | --- |
| 300 | 10¹⁷ | −0.186 | +783 | +792 | +709 | +791 | +776 | 9.67×10¹⁴ |
| 300 | 3×10¹⁷ | −0.157 | +688 | +698 | +614 | +696 | +681 | 2.90×10¹⁵ |
| 300 | 10¹⁸ | −0.126 | +585 | +594 | +510 | +593 | +577 | 9.67×10¹⁵ |
| 300 | 3×10¹⁸ | −0.098 | +490 | +499 | +416 | +498 | +482 | 2.90×10¹⁶ |
| 300 | 10¹⁹ | −0.066 | +386 | +396 | +312 | +394 | +379 | 9.65×10¹⁶ |
| 300 | 3×10¹⁹ | −0.036 | +291 | +301 | +218 | +299 | +284 | 2.88×10¹⁷ |
| 300 | 10²⁰ | +0.002 | +186 | +198 | +117 | +196 | +180 | 9.46×10¹⁷ |
| 300 | 3×10²⁰ | +0.051 | +90 | +106 | +44 | +105 | +86 | 2.66×10¹⁸ |
| 300 | 10²¹ | +0.149 | −29 | +11 | +13 | +12 | −6 | 5.95×10¹⁸ |
| 600 | 10¹⁷ | −0.414 | +818 | +836 | +781 | +835 | +817 | 7.83×10¹⁴ |
| 600 | 3×10¹⁷ | −0.357 | +723 | +742 | +686 | +740 | +722 | 2.35×10¹⁵ |
| 600 | 10¹⁸ | −0.294 | +620 | +638 | +582 | +636 | +619 | 7.82×10¹⁵ |
| 600 | 3×10¹⁸ | −0.238 | +525 | +543 | +488 | +542 | +524 | 2.35×10¹⁶ |
| 600 | 10¹⁹ | −0.175 | +421 | +439 | +384 | +438 | +420 | 7.80×10¹⁶ |
| 600 | 3×10¹⁹ | −0.116 | +326 | +344 | +290 | +343 | +325 | 2.32×10¹⁷ |
| 600 | 10²⁰ | −0.049 | +220 | +239 | +188 | +238 | +220 | 7.54×10¹⁷ |
| 600 | 3×10²⁰ | +0.024 | +118 | +140 | +100 | +139 | +120 | 2.07×10¹⁸ |
| 600 | 10²¹ | +0.143 | −20 | +12 | +7 | +12 | −4 | 4.42×10¹⁸ |
| 900 | 10¹⁷ | −0.657 | +832 | +849 | +816 | +848 | +834 | 6.06×10¹⁴ |
| 900 | 3×10¹⁷ | −0.572 | +737 | +755 | +721 | +754 | +739 | 1.82×10¹⁵ |
| 900 | 10¹⁸ | −0.478 | +633 | +651 | +617 | +650 | +635 | 6.06×10¹⁵ |
| 900 | 3×10¹⁸ | −0.393 | +539 | +556 | +522 | +555 | +541 | 1.82×10¹⁶ |
| 900 | 10¹⁹ | −0.299 | +435 | +452 | +419 | +451 | +437 | 6.04×10¹⁶ |
| 900 | 3×10¹⁹ | −0.212 | +339 | +357 | +324 | +356 | +342 | 1.80×10¹⁷ |
| 900 | 10²⁰ | −0.114 | +233 | +251 | +220 | +250 | +236 | 5.81×10¹⁷ |
| 900 | 3×10²⁰ | −0.014 | +130 | +150 | +126 | +149 | +135 | 1.58×10¹⁸ |
| 900 | 10²¹ | +0.137 | −9 | +14 | +11 | +15 | +2 | 3.33×10¹⁸ |

With four different tenths of the k-points left out of the fit, the mean S at 300 K and 10¹⁹ holes per cm³ is +394.1, +394.1, +394.2 and +394.2.

With electrons, BoltzTraP2's sums give the following, with S in μV/K:

| T (K) | Net doping per cm³ | Fermi level into the band (eV) | S xx | S yy | S zz | Mean S | Mean S in the second model | σ/τ (S/(m s)) |
| --- | --- | --- | --- | --- | --- | --- | --- | --- |
| 300 | 10¹⁷ | −0.151 | −710 | −683 | −621 | −702 | −666 | 2.83×10¹⁵ |
| 300 | 3×10¹⁷ | −0.122 | −615 | −588 | −526 | −607 | −572 | 8.48×10¹⁵ |
| 300 | 10¹⁸ | −0.091 | −512 | −484 | −422 | −504 | −468 | 2.83×10¹⁶ |
| 300 | 3×10¹⁸ | −0.062 | −417 | −390 | −328 | −409 | −375 | 8.46×10¹⁶ |
| 300 | 10¹⁹ | −0.029 | −314 | −286 | −224 | −307 | −274 | 2.80×10¹⁷ |
| 300 | 3×10¹⁹ | +0.005 | −222 | −192 | −132 | −215 | −186 | 8.28×10¹⁷ |
| 300 | 10²⁰ | +0.055 | −129 | −90 | −41 | −121 | −96 | 2.62×10¹⁸ |
| 300 | 3×10²⁰ | +0.136 | −58 | −7 | −53 | −53 | −37 | 6.73×10¹⁸ |
| 300 | 10²¹ | +0.276 | +5 | −45 | −92 | −6 | +55 | 1.15×10¹⁹ |
| 600 | 10¹⁷ | −0.354 | −778 | −740 | −734 | −772 | −739 | 2.37×10¹⁵ |
| 600 | 3×10¹⁷ | −0.297 | −684 | −645 | −640 | −677 | −644 | 7.12×10¹⁵ |
| 600 | 10¹⁸ | −0.235 | −580 | −542 | −536 | −573 | −540 | 2.37×10¹⁶ |
| 600 | 3×10¹⁸ | −0.178 | −485 | −447 | −443 | −479 | −446 | 7.11×10¹⁶ |
| 600 | 10¹⁹ | −0.114 | −382 | −343 | −341 | −375 | −342 | 2.36×10¹⁷ |
| 600 | 3×10¹⁹ | −0.054 | −288 | −249 | −255 | −282 | −249 | 6.97×10¹⁷ |
| 600 | 10²⁰ | +0.022 | −186 | −148 | −184 | −181 | −148 | 2.20×10¹⁸ |
| 600 | 3×10²⁰ | +0.114 | −97 | −71 | −191 | −95 | −58 | 5.56×10¹⁸ |
| 600 | 10²¹ | +0.255 | −7 | −58 | −140 | −18 | +49 | 9.89×10¹⁸ |
| 900 | 10¹⁷ | −0.584 | −814 | −793 | −865 | −813 | −776 | 1.81×10¹⁵ |
| 900 | 3×10¹⁷ | −0.499 | −720 | −698 | −771 | −718 | −682 | 5.42×10¹⁵ |
| 900 | 10¹⁸ | −0.406 | −616 | −595 | −667 | −614 | −578 | 1.81×10¹⁶ |
| 900 | 3×10¹⁸ | −0.320 | −521 | −500 | −573 | −520 | −483 | 5.41×10¹⁶ |
| 900 | 10¹⁹ | −0.226 | −418 | −397 | −472 | −416 | −380 | 1.79×10¹⁷ |
| 900 | 3×10¹⁹ | −0.138 | −323 | −303 | −384 | −322 | −285 | 5.30×10¹⁷ |
| 900 | 10²⁰ | −0.035 | −220 | −204 | −300 | −220 | −182 | 1.67×10¹⁸ |
| 900 | 3×10²⁰ | +0.073 | −127 | −126 | −245 | −130 | −88 | 4.24×10¹⁸ |
| 900 | 10²¹ | +0.224 | −30 | −79 | −165 | −41 | +19 | 8.25×10¹⁸ |

With four different tenths of the k-points left out of the fit, the mean S at 300 K and 10¹⁹ electrons per cm³ is −306.6, −306.6, −306.6 and −306.6.

### Limits

The error bar on a Seebeck coefficient from the bands alone is its largest change when a tenth of the k-points is left out of the fit. That covers the sampling alone, and not the functional or the model. Along (0.98, −0.18, 0.00) and [0 −1 2] the holes' mass is over 3, so their motion that way would be by hopping, and band transport's values along it aren't to be believed. Along [0 −1 2] the electrons' mass is over 3, so their motion that way would be by hopping, and band transport's values along it aren't to be believed. Spin–orbit coupling is left out of S12, though heavy elements make up much of a band edge in the run that relaxed the cell, so that side's mass is uncertain. No power factor is given. It would need the static permittivity and the elastic constants of this cell from DFT. The bands are taken as rigid, and as they are at 0 K. Whether the crystal can be doped so far, or survives these temperatures, isn't decided here.
